# Simulated properties of PtPb3Cl10, polymorph S7

The nominal charges in PtPb3Cl10 are Pt +4, Pb +2 and Cl -1. A structure search gave the polymorphs and their orderings their names. “The learned potential” is the interatomic potential of that search. Our DFT code, like VASP, is a plane-wave DFT code. These logs supplement a report on the compound, whose other calculations supply the inputs that aren't derived here.

S7, an ordered state, as relaxed in r²SCAN+rVV10 with no U, in fractional coordinates:
P-1; a 9.039, b 9.107, c 9.681, α 105.0, β 106.7, γ 100.9
Pt 2i 0.286 0.418 0.666
Pb 2i 0.987 0.916 0.196
Pb 2i 0.682 0.237 0.484
Pb 2i 0.673 0.214 0.973
Cl 2i 0.541 0.744 0.335
Cl 2i 0.289 0.440 0.433
Cl 2i 0.332 0.002 0.855
Cl 2i 0.131 0.653 0.204
Cl 2i 0.011 0.197 0.091
Cl 2i 0.338 0.030 0.287
Cl 2i 0.936 0.809 0.469
Cl 2i 0.875 0.414 0.324
Cl 2i 0.715 0.599 0.099
Cl 2i 0.499 0.648 0.789
Pt has 6 Cl at 2.31–2.36 Å; Pb has 6 to 9 Cl at 2.71–3.32 Å (uncounted ones from 3.33).
By those neighbours, no two Pt share an anion; the Pb polyhedra share corners, edges and faces with one another and form a three-dimensional network. All the bonds between cations and anions together form a three-dimensional network.

A calculation below may use another cell or other axes, or relax the structure again.

## Magnetism of PtPb3Cl10, polymorph S7

These runs look for the magnetic ground state. They fix a Hubbard U, try several fillings of the open shells, and go on to compare spin orders where there are any to compare.

Starting structure, polymorph S7, as r²SCAN+rVV10 relaxed it
atoms  volume (Å³ an atom)
28     25.233

Our DFT code, linear response in r²SCAN+U, polymorph S7, in a first state, with U in = Pt 4.0 eV, cell repeated 1×1×1
Crystal: 28 atoms, lattice volume = 706.515 Å³
Pt (atom 20 and its equivalents): n₀ = 8.3931, χ₀ = -0.2399 eV⁻¹, χ = -0.1245 eV⁻¹, U = 3.864 eV

U by element, polymorph S7. The U used comes from the state before the last search, as the mean over that element's sites, and the last column is how far it moves when recalculated in that search's lowest state
element  U used (eV)  from             change (eV)
Pt       3.86         linear response  no usable value

Occupation-matrix control in r²SCAN+U, polymorph S7, Pt with 6 electrons: 9 of 9 starts converged, and the lowest 9 end within 1 meV an ion of each other
above lowest (eV an ion)  gap (eV)  moments (μB)
0.0000                    2.09      Pt +0.00,+0.00

Our DFT code, U-ramping in r²SCAN+U, polymorph S7 (some columns)
ramp step   1: up U = 0.0000 eV  F+E_penalty+E_count = -118300.05556823 eV  (n_scf = 18, accepted)
ramp step   2: up U = 0.2500 eV  F+E_penalty+E_count = -118299.80171687 eV  (n_scf = 8, accepted)
ramp step   3: up U = 0.5000 eV  F+E_penalty+E_count = -118299.54819223 eV  (n_scf = 8, accepted)
ramp step   4: up U = 1.0000 eV  F+E_penalty+E_count = -118299.04211245 eV  (n_scf = 9, accepted)
ramp step   5: up U = 1.5000 eV  F+E_penalty+E_count = -118298.53731112 eV  (n_scf = 9, accepted)
ramp step   6: up U = 2.2500 eV  F+E_penalty+E_count = -118297.78248014 eV  (n_scf = 9, accepted)
ramp step   7: up U = 3.0000 eV  F+E_penalty+E_count = -118297.03047662 eV  (n_scf = 9, accepted)
ramp step   8: up U = 3.7500 eV  F+E_penalty+E_count = -118296.28130141 eV  (n_scf = 9, accepted)
ramp step   9: up U = 3.8600 eV  F+E_penalty+E_count = -118296.17166129 eV  (n_scf = 7, accepted)

The routes to the ground state at that U, polymorph S7. Each is named for its start, which the run is free to leave. The fillings tried have the nominal charge's count of electrons, or one within an electron of it. Where none of them beat the state that the search began with, an element's lowest filling is that state's
route                          E (eV)         gap (eV)  moments (μB)
lowest of all                  -118296.17166  2.094     Pt +0.00,+0.00
each element's lowest filling  -118296.17166  2.094     Pt +0.00,+0.00
Our code's search              -118296.17166  2.094     Pt +0.00,+0.00
U-ramping                      -118296.17166  2.094     Pt +0.00,+0.00

### Limits

An order is the lowest only among the collinear ones that were tried, and on the one state of the open shells that they started from. Any temperature is for classical spins with fitted couplings. For an open f shell that isn't half filled, those leave out the shell's large anisotropy, and the temperature is no prediction.

## Charges and bonding of PtPb3Cl10 in polymorph S7

It is one ordered structure, in space group P-1.

Bader's analysis divides space at the surfaces across which the electron density has no gradient, so that each nucleus has a basin. The basins were found in the density of all electrons, rebuilt from the projector-augmented waves, with the weights of Yu and Trinkle in critic2. The smooth valence density was then added up in them, since a grid can't resolve the cusps at the nuclei.

The cell has 28 atoms, and these vectors in Å, which fix the axes x, y and z and all fractional coordinates: a₁ = (9.0391, -0.0147, -0.0087); a₂ = (-1.7004, 8.9470, 0.0125); a₃ = (-2.7864, -3.1003, 8.7377). The density is that of r²SCAN+rVV10 in VASP at 600 eV, on a 3×3×3 mesh of k-points, and is tabulated on a grid of 144×144×144 points.

```
       N       E                     dE             d eps       ncg     rms          rms(c)
DAV:   1    -0.582751515490E+03   -0.58275E+03   -0.48669E+00  4977   0.124E+01    0.693E+00
DAV:   2    -0.582756782452E+03   -0.52670E-02   -0.44480E-01  7713   0.389E+00    0.231E+00
DAV:   3    -0.582762496289E+03   -0.57138E-02   -0.47506E-02  7020   0.104E+00    0.145E+00
DAV:   4    -0.582763623344E+03   -0.11271E-02   -0.56778E-03  6606   0.340E-01    0.684E-01
DAV:   5    -0.582764083648E+03   -0.46030E-03   -0.15535E-03  6516   0.200E-01    0.228E-01
DAV:   6    -0.582764095337E+03   -0.11689E-04   -0.35767E-04  6651   0.100E-01    0.147E-01
DAV:   7    -0.582764102953E+03   -0.76168E-05   -0.40426E-05  4230   0.207E-02
   1 F= -.58276410E+03 E0= -.58276410E+03  d E =-.435358E-72
```

This is critic2's table, with the atoms in order of atomic number. Volumes are in bohr³, each of 0.14818 Å³. The last column has the valence electrons in each basin, and the columns cp, ncp and mult, which label the sites, aren't used. Nor are Pop and Lap, the sums of the whole density and its Laplacian, which the cusps spoil.

```
* Integrated atomic properties
# Integrable properties 1 to 4
# Id   cp   ncp   Name  Z   mult     Volume            Pop             Lap          electrons
  1    1    1      Cl   17  --   1.75277349E+02  1.76352100E+01 -3.90253116E+00  7.45673238E+00
  2    2    2      Cl   17  --   1.64710923E+02  1.69869654E+01 -8.88560012E+00  7.37088406E+00
  3    3    3      Cl   17  --   1.95868856E+02  1.78291941E+01 -4.77780906E+00  7.68773033E+00
  4    4    4      Cl   17  --   1.93329507E+02  1.74970942E+01  2.25467726E-01  7.64565301E+00
  5    5    5      Cl   17  --   1.93715145E+02  1.74045904E+01 -4.42191679E+00  7.62858911E+00
  6    6    4      Cl   17  --   1.93329507E+02  1.74970942E+01  2.25467725E-01  7.64565301E+00
  7    7    6      Cl   17  --   1.94153476E+02  1.73614691E+01 -1.18554503E+00  7.66878268E+00
  8    8    3      Cl   17  --   1.95868856E+02  1.78291941E+01 -4.77780907E+00  7.68773033E+00
  9    9    7      Cl   17  --   1.81112187E+02  1.71492316E+01 -6.13282106E+00  7.46906317E+00
  10   10   8      Cl   17  --   1.58513545E+02  1.71973001E+01 -3.47956324E+00  7.38890774E+00
  11   11   2      Cl   17  --   1.64710923E+02  1.69869654E+01 -8.88560012E+00  7.37088406E+00
  12   12   9      Cl   17  --   1.77308795E+02  1.73830347E+01 -1.89677477E+01  7.41526577E+00
  13   13   7      Cl   17  --   1.81112187E+02  1.71492316E+01 -6.13282105E+00  7.46906317E+00
  14   14   10     Cl   17  --   1.71541981E+02  1.70594756E+01 -8.06197444E-01  7.37646361E+00
  15   15   9      Cl   17  --   1.77308795E+02  1.73830347E+01 -1.89677477E+01  7.41526577E+00
  16   16   1      Cl   17  --   1.75277349E+02  1.76352100E+01 -3.90253115E+00  7.45673238E+00
  17   17   6      Cl   17  --   1.94153476E+02  1.73614691E+01 -1.18554503E+00  7.66878268E+00
  18   18   10     Cl   17  --   1.71541981E+02  1.70594756E+01 -8.06197444E-01  7.37646361E+00
  19   19   8      Cl   17  --   1.58513545E+02  1.71973001E+01 -3.47956324E+00  7.38890774E+00
  20   20   5      Cl   17  --   1.93715145E+02  1.74045904E+01 -4.42191679E+00  7.62858911E+00
  21   21   11     Pt   78  --   9.60463755E+01  7.66389732E+01  3.60262575E+01  1.69502598E+01
  22   22   11     Pt   78  --   9.60463755E+01  7.66389732E+01  3.60262575E+01  1.69502598E+01
  23   23   12     Pb   82  --   1.58269707E+02  8.44774220E+01  1.22455515E+01  1.46641520E+01
  24   24   12     Pb   82  --   1.58269707E+02  8.44774220E+01  1.22455515E+01  1.46641520E+01
  25   25   13     Pb   82  --   1.68586033E+02  7.75616878E+01 -1.87619667E+00  1.46433112E+01
  26   26   13     Pb   82  --   1.68586033E+02  7.75616878E+01 -1.87619667E+00  1.46433112E+01
  27   27   14     Pb   82  --   1.55466644E+02  8.40215332E+01  5.93865157E+00  1.46342044E+01
  28   28   14     Pb   82  --   1.55466644E+02  8.40215332E+01  5.93865156E+00  1.46342044E+01
------------------------------------------------------------------------------------------------
  Sum                            4.76780104E+03  9.92406363E+02  1.69446679E-11  2.71999999E+02
```

critic2 took 13.7 s, reading the grids included, with 16 threads (Intel(R) Xeon(R) Processor).

The basins hold 272.000 of the cell's 272 valence electrons, and fill 706.52 of its 706.52 Å³. An atom's charge is the valence count that the calculation gives it, less the electrons N in its basin. Its radius is that of a sphere of the basin's volume.

| Site | Atoms | Fractional position | Valence | N | Charge (e) | Volume (Å³) | Radius (Å) |
| --- | --- | --- | --- | --- | --- | --- | --- |
| Pt | 2 | 0.286 0.418 0.666 | 18 | 16.950 | +1.050 | 14.23 | 1.50 |
| Pb1 | 2 | 0.987 0.916 0.196 | 16 | 14.664 | +1.336 | 23.45 | 1.78 |
| Pb2 | 2 | 0.682 0.237 0.484 | 16 | 14.643 | +1.357 | 24.98 | 1.81 |
| Pb3 | 2 | 0.673 0.214 0.973 | 16 | 14.634 | +1.366 | 23.04 | 1.77 |
| Cl1 | 2 | 0.541 0.744 0.335 | 7 | 7.457 | -0.457 | 25.97 | 1.84 |
| Cl2 | 2 | 0.289 0.440 0.433 | 7 | 7.371 | -0.371 | 24.41 | 1.80 |
| Cl3 | 2 | 0.332 0.002 0.855 | 7 | 7.688 | -0.688 | 29.02 | 1.91 |
| Cl4 | 2 | 0.131 0.653 0.204 | 7 | 7.646 | -0.646 | 28.65 | 1.90 |
| Cl5 | 2 | 0.011 0.197 0.091 | 7 | 7.629 | -0.629 | 28.71 | 1.90 |
| Cl6 | 2 | 0.338 0.030 0.287 | 7 | 7.669 | -0.669 | 28.77 | 1.90 |
| Cl7 | 2 | 0.936 0.809 0.469 | 7 | 7.469 | -0.469 | 26.84 | 1.86 |
| Cl8 | 2 | 0.875 0.414 0.324 | 7 | 7.389 | -0.389 | 23.49 | 1.78 |
| Cl9 | 2 | 0.715 0.599 0.099 | 7 | 7.415 | -0.415 | 26.27 | 1.84 |
| Cl10 | 2 | 0.499 0.648 0.789 | 7 | 7.377 | -0.377 | 25.42 | 1.82 |

For an error bar the charges were found again in r²SCAN with lighter settings: 500 eV, a 2×2×2 mesh, a grid of 108×108×120 points and no rVV10.

```
* Integrated atomic properties
# Integrable properties 1 to 4
# Id   cp   ncp   Name  Z   mult     Volume            Pop             Lap          electrons
  1    1    1      Cl   17  --   1.75141563E+02  1.70715735E+01 -1.67295381E+01  7.45660821E+00
  2    2    2      Cl   17  --   1.64829352E+02  1.68601911E+01  2.48002276E+01  7.37383188E+00
  3    3    3      Cl   17  --   1.95668601E+02  1.72726004E+01 -2.44792640E+00  7.68981946E+00
  4    4    4      Cl   17  --   1.93368898E+02  1.70451099E+01  2.60600494E+00  7.64761833E+00
  5    5    5      Cl   17  --   1.93918685E+02  1.77407521E+01  3.59947083E-02  7.63073932E+00
  6    6    4      Cl   17  --   1.93368898E+02  1.70451099E+01  2.60600494E+00  7.64761833E+00
  7    7    6      Cl   17  --   1.93884807E+02  1.71820987E+01  1.23358194E+00  7.67059044E+00
  8    8    3      Cl   17  --   1.95668601E+02  1.72726004E+01 -2.44792640E+00  7.68981946E+00
  9    9    7      Cl   17  --   1.80994793E+02  1.75372031E+01 -1.38030665E+00  7.46902885E+00
  10   10   8      Cl   17  --   1.58416328E+02  1.69414203E+01 -6.71798664E+00  7.38885683E+00
  11   11   2      Cl   17  --   1.64829352E+02  1.68601911E+01  2.48002276E+01  7.37383188E+00
  12   12   9      Cl   17  --   1.77353471E+02  1.76401766E+01  4.42478913E+01  7.41840749E+00
  13   13   7      Cl   17  --   1.80994793E+02  1.75372031E+01 -1.38030665E+00  7.46902885E+00
  14   14   10     Cl   17  --   1.71645569E+02  1.80530841E+01 -4.25643028E-01  7.37674626E+00
  15   15   9      Cl   17  --   1.77353471E+02  1.76401766E+01  4.42478913E+01  7.41840749E+00
  16   16   1      Cl   17  --   1.75141563E+02  1.70715735E+01 -1.67295381E+01  7.45660821E+00
  17   17   6      Cl   17  --   1.93884807E+02  1.71820987E+01  1.23358194E+00  7.67059044E+00
  18   18   10     Cl   17  --   1.71645569E+02  1.80530841E+01 -4.25643029E-01  7.37674626E+00
  19   19   8      Cl   17  --   1.58416328E+02  1.69414203E+01 -6.71798664E+00  7.38885683E+00
  20   20   5      Cl   17  --   1.93918685E+02  1.77407521E+01  3.59947084E-02  7.63073932E+00
  21   21   11     Pt   78  --   9.60902651E+01  8.96086362E+01 -4.80069858E+01  1.69492342E+01
  22   22   11     Pt   78  --   9.60902651E+01  8.96086362E+01 -4.80069858E+01  1.69492342E+01
  23   23   12     Pb   82  --   1.58142462E+02  7.48168517E+01  1.51546920E+00  1.46593088E+01
  24   24   12     Pb   82  --   1.58142462E+02  7.48168517E+01  1.51546920E+00  1.46593088E+01
  25   25   13     Pb   82  --   1.68765865E+02  7.44666253E+01 -1.48816552E+00  1.46392870E+01
  26   26   13     Pb   82  --   1.68765865E+02  7.44666253E+01 -1.48816552E+00  1.46392870E+01
  27   27   14     Pb   82  --   1.55679863E+02  8.29577280E+01  2.75738247E+00  1.46299223E+01
  28   28   14     Pb   82  --   1.55679863E+02  8.29577280E+01  2.75738248E+00  1.46299223E+01
------------------------------------------------------------------------------------------------
  Sum                            4.76780104E+03  9.90388102E+02  6.74882372E-12  2.71999999E+02
```

critic2 took 3.5 s, reading the grids included, with 16 threads (AMD EPYC).

Then they were found with those settings in the hybrid HSE06.

```
       N       E                     dE             d eps       ncg     rms          rms(c)
DAV:   1    -0.116251669009E+03   -0.11625E+03   -0.16774E+01  3600   0.427E+01    0.467E+00
DAV:   2    -0.116138013940E+03    0.11366E+00   -0.76491E-01  3930   0.514E+00    0.385E+00
DAV:   3    -0.116003855621E+03    0.13416E+00   -0.18638E-01  3750   0.393E+00    0.310E+00
DAV:   4    -0.115956110952E+03    0.47745E-01   -0.74552E-02  3465   0.251E+00    0.238E+00
DAV:   5    -0.115938655774E+03    0.17455E-01   -0.23399E-02  2340   0.147E+00    0.175E+00
DAV:   6    -0.115932336148E+03    0.63196E-02   -0.11126E-02  2925   0.863E-01    0.128E+00
DAV:   7    -0.115929994349E+03    0.23418E-02   -0.34682E-03  2415   0.505E-01    0.939E-01
DAV:   8    -0.115929014206E+03    0.98014E-03   -0.12144E-03  1920   0.303E-01    0.696E-01
DAV:   9    -0.115928591510E+03    0.42270E-03   -0.55146E-04  1515   0.215E-01    0.517E-01
DAV:  10    -0.115928394581E+03    0.19693E-03   -0.34620E-04  1425   0.156E-01    0.385E-01
DAV:  11    -0.115928313261E+03    0.81320E-04   -0.28376E-04  1425   0.108E-01    0.285E-01
DAV:  12    -0.115928281773E+03    0.31488E-04   -0.18807E-04  1380   0.106E-01    0.213E-01
DAV:  13    -0.115928266737E+03    0.15036E-04   -0.13588E-04  1380   0.101E-01    0.157E-01
DAV:  14    -0.115928262720E+03    0.40164E-05   -0.90984E-05  1380   0.692E-02
   1 F= -.11592826E+03 E0= -.11592826E+03  d E =-.167274-121
```

```
* Integrated atomic properties
# Integrable properties 1 to 4
# Id   cp   ncp   Name  Z   mult     Volume            Pop             Lap          electrons
  1    1    1      Cl   17  --   1.75469134E+02  1.70790499E+01 -1.63067843E+01  7.46404394E+00
  2    2    2      Cl   17  --   1.65038732E+02  1.68664488E+01  2.64210907E+01  7.38003813E+00
  3    3    3      Cl   17  --   1.96760651E+02  1.72906695E+01 -1.88768149E+00  7.70781676E+00
  4    4    4      Cl   17  --   1.94309940E+02  1.70618640E+01  2.83065151E+00  7.66435802E+00
  5    5    5      Cl   17  --   1.94875859E+02  1.77579810E+01  3.66268767E-01  7.64782794E+00
  6    6    4      Cl   17  --   1.94309935E+02  1.70618643E+01  2.83065291E+00  7.66435804E+00
  7    7    6      Cl   17  --   1.94976921E+02  1.72009096E+01  1.22590147E+00  7.68928598E+00
  8    8    3      Cl   17  --   1.96760652E+02  1.72906695E+01 -1.88767550E+00  7.70781676E+00
  9    9    7      Cl   17  --   1.81551812E+02  1.75475340E+01 -5.86396281E-02  7.47941245E+00
  10   10   8      Cl   17  --   1.58665704E+02  1.69462799E+01 -6.90918965E+00  7.39367211E+00
  11   11   2      Cl   17  --   1.65038732E+02  1.68664488E+01  2.64211095E+01  7.38003811E+00
  12   12   9      Cl   17  --   1.77677752E+02  1.76459578E+01  4.47699968E+01  7.42419052E+00
  13   13   7      Cl   17  --   1.81551814E+02  1.75475341E+01 -5.86377950E-02  7.47941246E+00
  14   14   10     Cl   17  --   1.71873245E+02  1.80581059E+01 -7.37313535E-01  7.38181225E+00
  15   15   9      Cl   17  --   1.77677753E+02  1.76459579E+01  4.47699905E+01  7.42419052E+00
  16   16   1      Cl   17  --   1.75469135E+02  1.70790499E+01 -1.63067863E+01  7.46404395E+00
  17   17   6      Cl   17  --   1.94976920E+02  1.72009097E+01  1.22590056E+00  7.68928596E+00
  18   18   10     Cl   17  --   1.71873246E+02  1.80581058E+01 -7.37316889E-01  7.38181222E+00
  19   19   8      Cl   17  --   1.58665702E+02  1.69462799E+01 -6.90918856E+00  7.39367210E+00
  20   20   5      Cl   17  --   1.94875857E+02  1.77579810E+01  3.66268818E-01  7.64782793E+00
  21   21   11     Pt   78  --   9.64593826E+01  8.96090405E+01 -4.95178074E+01  1.69494303E+01
  22   22   11     Pt   78  --   9.64593825E+01  8.96090405E+01 -4.95178353E+01  1.69494303E+01
  23   23   12     Pb   82  --   1.56027596E+02  7.47828520E+01  5.46361860E-01  1.46249552E+01
  24   24   12     Pb   82  --   1.56027596E+02  7.47828521E+01  5.46366598E-01  1.46249552E+01
  25   25   13     Pb   82  --   1.66578560E+02  7.44269491E+01 -1.97272549E+00  1.45995937E+01
  26   26   13     Pb   82  --   1.66578579E+02  7.44269487E+01 -1.97272395E+00  1.45995938E+01
  27   27   14     Pb   82  --   1.53635222E+02  8.29210332E+01  1.22986816E+00  1.45935621E+01
  28   28   14     Pb   82  --   1.53635231E+02  8.29210337E+01  1.22987760E+00  1.45935621E+01
------------------------------------------------------------------------------------------------
  Sum                            4.76780104E+03  9.90389351E+02 -5.45297141E-12  2.71999999E+02
```

The error bar is the root of the sum of the squares of the two changes in each element's mean. It covers the settings and the choice between these two functionals, and not the choice of how to divide space.

| Element | First run (e) | Lighter settings (e) | HSE06 (e) | ± |
| --- | --- | --- | --- | --- |
| Pt | +1.050 | +1.051 | +1.051 | 0.001 |
| Pb | +1.353 | +1.357 | +1.394 | 0.037 |
| Cl | -0.511 | -0.512 | -0.523 | 0.011 |

Hirshfeld's rule divides space otherwise. It shares the density at each point among the atoms in proportion to their free, neutral densities, and usually gives smaller charges. Here it was applied to the smooth valence density of the first run.

```
* Integrated atomic properties
# Integrable properties 1 to 4
# Id   cp   ncp   Name  Z   mult     Volume            Pop             Lap          electrons
  1    1    1      Cl   17  --   1.50264898E+02  1.73174821E+01 -5.49636921E-01  7.13918715E+00
  2    2    2      Cl   17  --   1.50766605E+02  1.67155874E+01 -3.66099373E-01  7.09917688E+00
  3    3    3      Cl   17  --   1.56191322E+02  1.73852320E+01 -1.01337423E+00  7.24441565E+00
  4    4    4      Cl   17  --   1.62882111E+02  1.70921983E+01 -8.69334988E-01  7.24111405E+00
  5    5    5      Cl   17  --   1.60499805E+02  1.69793440E+01 -9.04373996E-01  7.20349581E+00
  6    6    4      Cl   17  --   1.62882111E+02  1.70921983E+01 -8.69334988E-01  7.24111405E+00
  7    7    6      Cl   17  --   1.56880803E+02  1.69289558E+01 -9.67999746E-01  7.23677699E+00
  8    8    3      Cl   17  --   1.56191322E+02  1.73852320E+01 -1.01337423E+00  7.24441565E+00
  9    9    7      Cl   17  --   1.52303340E+02  1.68223939E+01 -6.05832448E-01  7.14256367E+00
  10   10   8      Cl   17  --   1.42602587E+02  1.69181213E+01 -4.29767918E-01  7.10980942E+00
  11   11   2      Cl   17  --   1.50766605E+02  1.67155874E+01 -3.66099373E-01  7.09917688E+00
  12   12   9      Cl   17  --   1.56014830E+02  1.70976038E+01 -4.74874940E-01  7.12996178E+00
  13   13   7      Cl   17  --   1.52303340E+02  1.68223939E+01 -6.05832448E-01  7.14256367E+00
  14   14   10     Cl   17  --   1.54442705E+02  1.67969847E+01 -4.09079179E-01  7.11404937E+00
  15   15   9      Cl   17  --   1.56014830E+02  1.70976038E+01 -4.74874940E-01  7.12996178E+00
  16   16   1      Cl   17  --   1.50264898E+02  1.73174821E+01 -5.49636921E-01  7.13918715E+00
  17   17   6      Cl   17  --   1.56880803E+02  1.69289558E+01 -9.67999746E-01  7.23677699E+00
  18   18   10     Cl   17  --   1.54442705E+02  1.67969847E+01 -4.09079179E-01  7.11404937E+00
  19   19   8      Cl   17  --   1.42602587E+02  1.69181213E+01 -4.29767918E-01  7.10980942E+00
  20   20   5      Cl   17  --   1.60499805E+02  1.69793440E+01 -9.04373996E-01  7.20349581E+00
  21   21   11     Pt   78  --   1.27198571E+02  7.73341182E+01  1.70915982E-01  1.76477067E+01
  22   22   11     Pt   78  --   1.27198571E+02  7.73341182E+01  1.70915981E-01  1.76477067E+01
  23   23   12     Pb   82  --   2.38770438E+02  8.54042731E+01  2.12375525E+00  1.55897935E+01
  24   24   12     Pb   82  --   2.38770438E+02  8.54042731E+01  2.12375525E+00  1.55897935E+01
  25   25   13     Pb   82  --   2.43347545E+02  7.84548833E+01  2.10162537E+00  1.55349814E+01
  26   26   13     Pb   82  --   2.43347545E+02  7.84548833E+01  2.10162537E+00  1.55349814E+01
  27   27   14     Pb   82  --   2.31734963E+02  8.49560034E+01  2.19407714E+00  1.55669669E+01
  28   28   14     Pb   82  --   2.31734963E+02  8.49560034E+01  2.19407714E+00  1.55669669E+01
------------------------------------------------------------------------------------------------
  Sum                            4.76780104E+03  9.92406363E+02 -1.02968434E-09  2.71999999E+02
```

critic2 took 17.6 s, reading the grids included, with 16 threads (Intel(R) Xeon(R) Processor).

| Element | Valence | Mean N | Hirshfeld charge (e) | Bader charge (e) |
| --- | --- | --- | --- | --- |
| Pt | 18 | 17.648 | +0.352 | +1.050 |
| Pb | 16 | 15.564 | +0.436 | +1.353 |
| Cl | 7 | 7.166 | -0.166 | -0.511 |

The nominal charges are oxidation states that were assumed with the composition, and not calculated, so they need not be this structure's. Against them the mean Bader charges are Pt +1.05 for +4 (26%), Pb +1.35 for +2 (68%) and Cl -0.51 for -1 (51%).

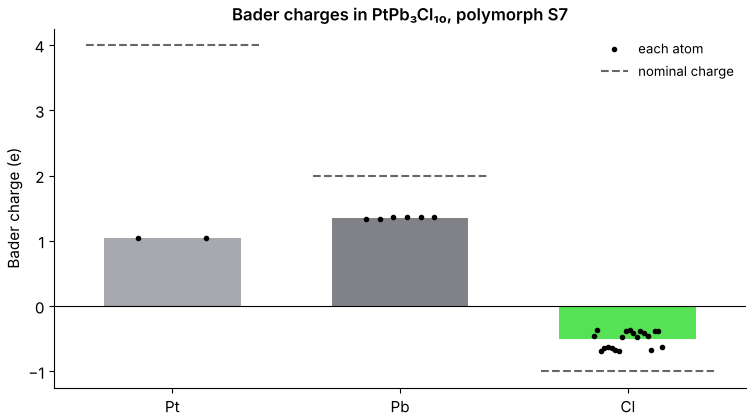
The Bader charge of each atom (dots) and each element's mean (bars), with the assumed nominal charges (dashed).

Neighbours are pairs with no third atom in the sphere that they span, and within 1.2 times either atom's nearest distance, with each distance scaled by the two covalent radii. A contact with under a fifth of the density of the densest one between the same elements is left out, as is one whose line dips twice. Along each pair's straight line the density of all electrons was interpolated, and its least value found. That lies close to the bond critical point of an unbent bond. It is low where closed shells touch, and higher where electrons are shared. Its place divides the distance into two radii.

| Pair | Distance (Å) | In the cell | Least density (e/Å³) | First radius (Å) | Second radius (Å) |
| --- | --- | --- | --- | --- | --- |
| Pt–Cl8 | 2.308 | 2 | 0.720 | 1.13 | 1.18 |
| Pt–Cl10 | 2.313 | 2 | 0.715 | 1.13 | 1.18 |
| Pt–Cl2 | 2.319 | 2 | 0.697 | 1.14 | 1.18 |
| Pt–Cl9 | 2.326 | 2 | 0.690 | 1.14 | 1.19 |
| Pt–Cl1 | 2.344 | 2 | 0.653 | 1.15 | 1.20 |
| Pt–Cl7 | 2.356 | 2 | 0.635 | 1.15 | 1.20 |
| Pb1–Cl5 | 2.705 | 2 | 0.325 | 1.33 | 1.38 |
| Pb2–Cl2 | 2.780 | 2 | 0.282 | 1.36 | 1.42 |
| Pb2–Cl4 | 2.799 | 2 | 0.275 | 1.37 | 1.43 |
| Pb3–Cl6 | 2.852 | 2 | 0.243 | 1.40 | 1.45 |
| Pb3–Cl3 | 2.888 | 2 | 0.225 | 1.42 | 1.47 |
| Pb1–Cl6 | 2.929 | 2 | 0.205 | 1.44 | 1.49 |
| Pb1–Cl4 | 2.942 | 2 | 0.205 | 1.44 | 1.50 |
| Pb1–Cl5 | 2.983 | 2 | 0.186 | 1.46 | 1.52 |
| Pb3–Cl5 | 2.986 | 2 | 0.185 | 1.46 | 1.52 |
| Pb3–Cl3 | 3.022 | 2 | 0.171 | 1.48 | 1.54 |
| Pb2–Cl1 | 3.028 | 2 | 0.164 | 1.48 | 1.54 |
| Pb1–Cl3 | 3.046 | 2 | 0.165 | 1.52 | 1.52 |
| Pb2–Cl6 | 3.067 | 2 | 0.156 | 1.53 | 1.53 |
| Pb3–Cl4 | 3.095 | 2 | 0.151 | 1.52 | 1.58 |
| Pb2–Cl8 | 3.135 | 2 | 0.140 | 1.54 | 1.60 |
| Pb1–Cl9 | 3.137 | 2 | 0.136 | 1.54 | 1.60 |
| Pb1–Cl7 | 3.168 | 2 | 0.132 | 1.58 | 1.58 |
| Pb3–Cl8 | 3.188 | 2 | 0.125 | 1.56 | 1.63 |
| Pb2–Cl10 | 3.218 | 2 | 0.118 | 1.58 | 1.64 |
| Pb3–Cl1 | 3.218 | 2 | 0.112 | 1.61 | 1.61 |
| Pb3–Cl10 | 3.259 | 2 | 0.110 | 1.63 | 1.63 |
| Pb3–Cl9 | 3.316 | 2 | 0.098 | 1.66 | 1.66 |
| Pb2–Cl3 | 3.383 | 2 | 0.088 | 1.69 | 1.69 |

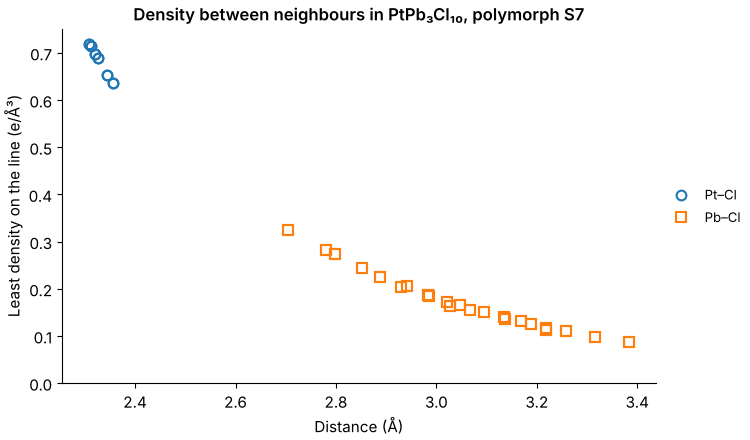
The least electron density on the straight line between each pair of neighbours, against their distance.

This is the density in e/Å³ along the densest contact of each pair of elements, against the share of the way from the first atom to the second.

| Share | Pt–Cl, 2.31 Å | Pb–Cl, 2.71 Å |
| --- | --- | --- |
| 0.15 | 44 | 25 |
| 0.20 | 14.5 | 10.8 |
| 0.25 | 6.8 | 4.52 |
| 0.30 | 3.27 | 1.94 |
| 0.35 | 1.68 | 0.924 |
| 0.40 | 1.02 | 0.517 |
| 0.45 | 0.772 | 0.359 |
| 0.50 | 0.72 | 0.326 |
| 0.55 | 0.787 | 0.378 |
| 0.60 | 0.948 | 0.513 |
| 0.65 | 1.2 | 0.751 |
| 0.70 | 1.52 | 1.11 |
| 0.75 | 1.86 | 1.58 |
| 0.80 | 2.54 | 2.06 |
| 0.85 | 7.7 | 3.82 |

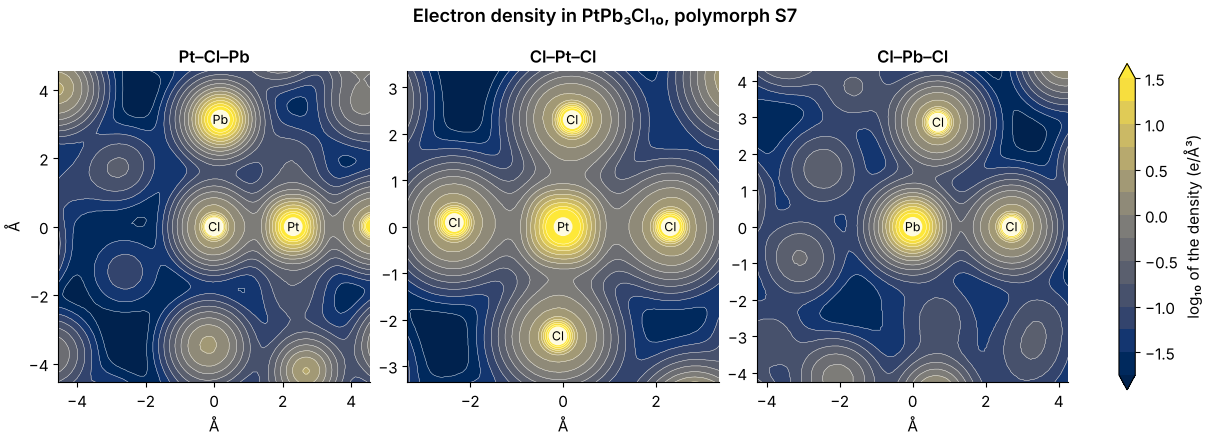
The density of all electrons in planes through Pt–Cl–Pb, Cl–Pt–Cl and Cl–Pb–Cl, with contours a quarter of a decade apart. Atoms within 0.35 Å of a plane are labelled.

The electron localisation function, ELF, is near 1 where electrons pair, 0.5 in a uniform gas, and near 0 between closed shells. It was found from the smooth valence orbitals on a grid of 54×56×60 points, so it is only qualitative near a nucleus, and means nothing inside the cores. These are its values along the same lines.

| Share | Pt–Cl | Pb–Cl |
| --- | --- | --- |
| 0.25 | 0.56 | 0.17 |
| 0.30 | 0.38 | 0.30 |
| 0.35 | 0.24 | 0.38 |
| 0.40 | 0.19 | 0.30 |
| 0.45 | 0.25 | 0.21 |
| 0.50 | 0.42 | 0.25 |
| 0.55 | 0.64 | 0.47 |
| 0.60 | 0.78 | 0.70 |
| 0.65 | 0.82 | 0.82 |
| 0.70 | 0.81 | 0.86 |
| 0.75 | 0.75 | 0.85 |

| Pair | Mean ELF where the density is least |
| --- | --- |
| Pt–Cl | 0.37 |
| Pb–Cl | 0.13 |

Its maxima above 0.6 that lie over 0.45 Å from every nucleus mark bonding pairs, lone pairs, or the closed outer shell of an anion or a cation. One this close to a heavy atom can lie inside its core. In a void with almost no density the function is unreliable. Those over 0.5 Å beyond the nearest atom's covalent radius aren't listed. This is the highest beside each site.

| Nearest site | ELF | Fractional position | Distance (Å) | Next nearest | Its distance (Å) |
| --- | --- | --- | --- | --- | --- |
| Cl8 | 0.92 | 0.963 0.464 0.367 | 0.77 | Pt | 2.65 |
| Cl2 | 0.92 | 0.204 0.411 0.383 | 0.74 | Pt | 2.60 |
| Cl9 | 0.92 | 0.370 0.393 0.933 | 0.77 | Pt | 2.57 |
| Cl10 | 0.92 | 0.574 0.625 0.783 | 0.76 | Pt | 2.63 |
| Cl1 | 0.92 | 0.593 0.839 0.367 | 0.83 | Pt | 2.75 |
| Cl7 | 0.91 | 0.907 0.875 0.517 | 0.79 | Pb1 | 2.70 |
| Cl4 | 0.90 | 0.926 0.429 0.817 | 0.76 | Cl8 | 2.93 |
| Cl5 | 0.90 | 0.056 0.286 0.133 | 0.77 | Cl2 | 2.85 |
| Cl6 | 0.89 | 0.667 0.893 0.733 | 0.78 | Cl10 | 2.72 |
| Cl3 | 0.89 | 0.315 0.946 0.767 | 0.82 | Pb2 | 2.57 |

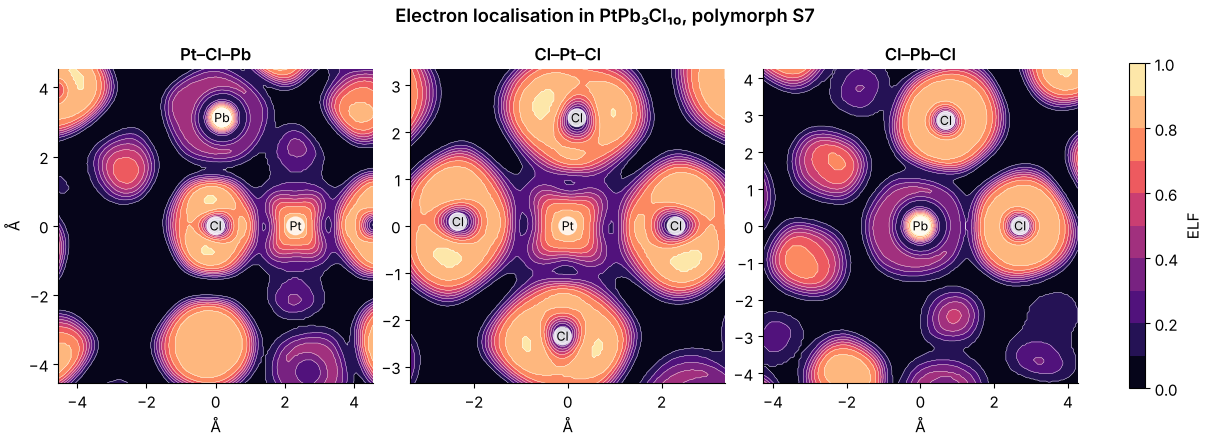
The electron localisation function of the valence electrons in planes through Pt–Cl–Pb, Cl–Pt–Cl and Cl–Pb–Cl. Atoms within 0.35 Å of a plane are labelled, and values inside their cores mean nothing. Any specks or ragged edges where the density is low are numerical noise.

VASP averages an electron's electrostatic energy in the smooth density over a small sphere round each nucleus. Between atoms of one element, a lower energy tends to bind the core electrons more tightly. It isn't a core level, which also feels exchange and correlation, and the true shape of the atom's own shells inside its sphere. So calculated core levels can split by more or less. These are VASP's values in eV, with the atoms in order of atomic number.

```
 average (electrostatic) potential at core
       1-151.1866       2-151.2911       3-150.2801       4-150.0391       5-150.3752
       6-150.0391       7-150.3642       8-150.2801       9-151.2792      10-151.2294
      11-151.2911      12-151.0356      13-151.2792      14-151.1645      15-151.0356
      16-151.1866      17-150.3642      18-151.1645      19-151.2294      20-150.3752
      21-100.6876      22-100.6876      23 -58.4867      24 -58.4867      25 -58.9440
      26 -58.9440      27 -58.5754      28 -58.5754
```

| Site | Energy at the core (eV) | Below the element's mean (eV) | Madelung potential of the Bader charges (V) | Of the nominal charges (V) |
| --- | --- | --- | --- | --- |
| Pt | -100.688 | 0.00 | -9.28 | -29.73 |
| Pb1 | -58.487 | -0.18 | -9.89 | -15.79 |
| Pb2 | -58.944 | +0.28 | -9.28 | -14.40 |
| Pb3 | -58.575 | -0.09 | -10.02 | -15.66 |
| Cl1 | -151.187 | +0.36 | +4.28 | +11.53 |
| Cl2 | -151.291 | +0.47 | +2.92 | +10.34 |
| Cl3 | -150.280 | -0.54 | +6.17 | +8.01 |
| Cl4 | -150.039 | -0.79 | +4.89 | +6.52 |
| Cl5 | -150.375 | -0.45 | +4.66 | +5.89 |
| Cl6 | -150.364 | -0.46 | +5.83 | +7.62 |
| Cl7 | -151.279 | +0.45 | +4.77 | +12.21 |
| Cl8 | -151.229 | +0.40 | +3.67 | +11.42 |
| Cl9 | -151.036 | +0.21 | +3.57 | +10.98 |
| Cl10 | -151.165 | +0.34 | +3.25 | +10.51 |

The Madelung potentials are Ewald sums over point charges at the other nuclei. A higher one binds electrons more tightly, but it leaves out the atom's own charge and the shapes of its neighbours, so it need not follow small shifts. Their energy, E = ½ Σ qV, is -2.60 eV per atom with the Bader charges and -10.91 with the nominal ones.

## Thermal expansion and heat capacity of polymorph S7

The phonons here are calculated in the learned interatomic potential that was used for the structure search.

A harmonic crystal doesn't expand. A real one does because its frequencies change with strain, so that straining it can lower the phonons' free energy at the cost of some elastic energy. Two routes are taken. The first expands to first order about the static structure, which gives every direction. The second finds the least of the free energy over several volumes, which also gives the bulk modulus against temperature, but it keeps the static shape of the cell at each volume. Neither includes the change of frequency that the phonons' own amplitudes bring.

### Polymorph S7

The structure (P-1, 28 atoms) was taken from DFT and relaxed again in the learned potential, since phonons need a structure at rest in the forces that are used. Its volume went from 25.233 to 24.960 Å³ per atom, a change of −1.1%, and the furthest that an atom moved within the cell was 0.084 Å. The conventional cell is then a = 8.992, b = 9.072 and c = 9.659 Å, with α = 105.2°, β = 106.7° and γ = 100.7°.

The force constants come from moving each of the 28 atoms of the primitive cell by ±0.02 Å along three axes, in a supercell of 224 atoms whose shortest repeat is 18.2 Å. On a mesh of 8×8×8 wave vectors, which avoids Γ, the frequencies reach 10.97 THz and average 4.58 THz. As interpolated, the lowest is imaginary, at 0.33i THz, and the 0.10% of the modes that are imaginary or under 0.1 THz are left out of every sum.

The softest interpolated modes were calculated again in supercells that hold their wave vectors, which are given in the conventional cell's reciprocal axes.

| q | Atoms in the supercell | Lowest mode as interpolated (THz) | Calculated directly (THz) |
| --- | --- | --- | --- |
| (−1/12, −1/6, −1/6) | 336 | 0.34i | 0.38 |
| (1/8, 1/8, 1/8) | 224 | 0.32i | 0.35 |

The mesh's modes are spread as follows, per atom of the crystal. Each mode is divided among the elements by their shares of its kinetic energy.

| Frequency (THz) | All | Cl | Pt | Pb |
| --- | --- | --- | --- | --- |
| 0.00 to 0.37 | 0.0119 | 0.0027 | 0.0013 | 0.0079 |
| 0.37 to 0.73 | 0.0958 | 0.0149 | 0.0057 | 0.0753 |
| 0.73 to 1.10 | 0.1938 | 0.0287 | 0.0119 | 0.1531 |
| 1.10 to 1.46 | 0.1670 | 0.0321 | 0.0132 | 0.1217 |
| 1.46 to 1.83 | 0.1653 | 0.0550 | 0.0274 | 0.0829 |
| 1.83 to 2.19 | 0.1378 | 0.0515 | 0.0254 | 0.0609 |
| 2.19 to 2.56 | 0.1487 | 0.0789 | 0.0147 | 0.0551 |
| 2.56 to 2.93 | 0.1412 | 0.1069 | 0.0081 | 0.0262 |
| 2.93 to 3.29 | 0.1105 | 0.0956 | 0.0038 | 0.0111 |
| 3.29 to 3.66 | 0.1352 | 0.1192 | 0.0051 | 0.0108 |
| 3.66 to 4.02 | 0.0806 | 0.0743 | 0.0021 | 0.0043 |
| 4.02 to 4.39 | 0.1214 | 0.1165 | 0.0011 | 0.0038 |
| 4.39 to 4.75 | 0.1763 | 0.1695 | 0.0029 | 0.0040 |
| 4.75 to 5.12 | 0.1748 | 0.1674 | 0.0044 | 0.0030 |
| 5.12 to 5.49 | 0.1575 | 0.1491 | 0.0060 | 0.0024 |
| 5.49 to 5.85 | 0.1445 | 0.1338 | 0.0085 | 0.0022 |
| 5.85 to 6.22 | 0.1461 | 0.1346 | 0.0075 | 0.0039 |
| 6.22 to 6.58 | 0.0805 | 0.0751 | 0.0025 | 0.0029 |
| 6.58 to 6.95 | 0.0732 | 0.0687 | 0.0019 | 0.0027 |
| 6.95 to 7.31 | 0.1060 | 0.0966 | 0.0030 | 0.0064 |
| 7.31 to 7.68 | 0.0008 | 0.0008 | 0.0000 | 0.0001 |
| 9.14 to 9.51 | 0.0357 | 0.0309 | 0.0048 | 0.0000 |
| 9.51 to 9.87 | 0.0974 | 0.0875 | 0.0098 | 0.0001 |
| 9.87 to 10.24 | 0.0215 | 0.0199 | 0.0016 | 0.0000 |
| 10.24 to 10.60 | 0.1374 | 0.1167 | 0.0206 | 0.0001 |
| 10.60 to 10.97 | 0.1366 | 0.1156 | 0.0208 | 0.0001 |

#### Heat capacity and entropy

With x = hν/kT, a mode adds k·x²eˣ/(eˣ − 1)² to the heat capacity, k[x/(eˣ − 1) − ln(1 − e⁻ˣ)] to the entropy, and hν/2 + kT ln(1 − e⁻ˣ) to the free energy. These are averaged over the mesh, and given per atom. The mean square frequency is 29.69 THz², which corresponds to a Debye temperature of (h/k)·√(5⟨ν²⟩/3) = 338 K.

| T (K) | Free energy (meV) | Energy (meV) | Entropy (k) | Cv (k) | Cv (J/(g K)) |
| --- | --- | --- | --- | --- | --- |
| 0 | 28.41 | 28.41 | 0.0000 | 0.0000 | 0.0000 |
| 30 | 27.99 | 29.16 | 0.4513 | 0.6901 | 0.0686 |
| 40 | 27.50 | 29.87 | 0.6854 | 0.9471 | 0.0941 |
| 50 | 26.81 | 30.79 | 0.9228 | 1.1859 | 0.1179 |
| 75 | 24.19 | 33.90 | 1.5018 | 1.6769 | 0.1667 |
| 100 | 20.37 | 37.91 | 2.0347 | 2.0232 | 0.2011 |
| 125 | 15.47 | 42.54 | 2.5136 | 2.2636 | 0.2250 |
| 150 | 9.58 | 47.61 | 2.9421 | 2.4321 | 0.2417 |
| 200 | −4.72 | 58.58 | 3.6733 | 2.6396 | 0.2623 |
| 250 | −21.89 | 70.23 | 4.2758 | 2.7540 | 0.2737 |
| 300 | −41.44 | 82.25 | 4.7844 | 2.8223 | 0.2805 |
| 350 | −63.02 | 94.51 | 5.2230 | 2.8658 | 0.2848 |
| 400 | −86.37 | 106.93 | 5.6077 | 2.8951 | 0.2877 |
| 450 | −111.28 | 119.45 | 5.9499 | 2.9157 | 0.2898 |
| 500 | −137.59 | 132.04 | 6.2580 | 2.9307 | 0.2913 |
| 600 | −193.90 | 157.39 | 6.7942 | 2.9505 | 0.2932 |
| 700 | −254.46 | 182.87 | 7.2500 | 2.9626 | 0.2944 |
| 800 | −318.68 | 208.44 | 7.6461 | 2.9705 | 0.2952 |
| 900 | −386.10 | 234.06 | 7.9963 | 2.9760 | 0.2958 |
| 1000 | −456.39 | 259.72 | 8.3101 | 2.9800 | 0.2962 |

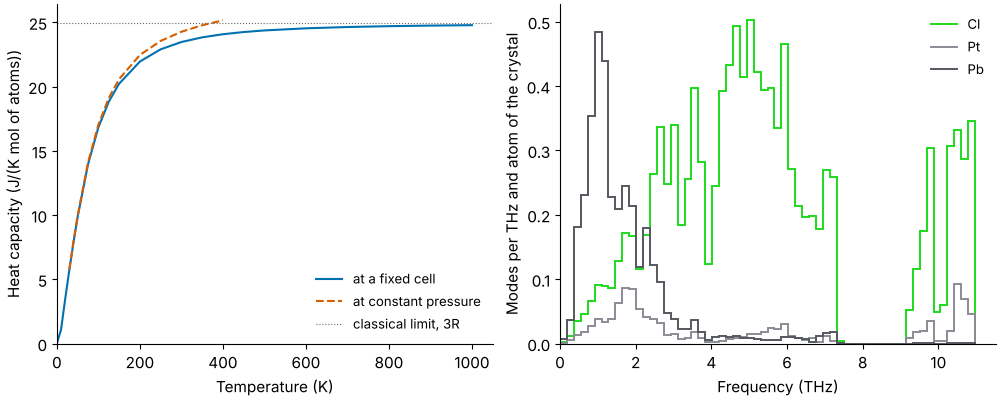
The lattice's heat capacity in S7 (left), and the density of the phonons from which it comes, divided among the elements by their shares of each mode's kinetic energy (right). The curve at constant pressure ends before the strain from warming passes 1.7% in the mean or 3% in one direction.

#### Stiffness

The cell was strained by ±0.6% in each of the six Voigt directions, with shears as engineering strains, and its atoms were relaxed each time. x, y and z are the Cartesian axes in which the conventional cell's unit vectors are a = (1.000, 0.000, 0.000), b = (−0.185, 0.983, 0.000), c = (−0.287, −0.321, 0.903). Stresses are in GPa, and positive in tension.

| Strain | xx | yy | zz | yz | xz | xy | Energy (meV/atom) | Largest shift (Å) |
| --- | --- | --- | --- | --- | --- | --- | --- | --- |
| +xx | 0.205 | 0.054 | 0.099 | −0.001 | −0.023 | −0.034 | 0.101 | 0.033 |
| −xx | −0.248 | −0.067 | −0.110 | 0.003 | 0.019 | 0.030 | 0.113 | 0.025 |
| +yy | 0.058 | 0.166 | 0.056 | −0.001 | 0.011 | −0.013 | 0.078 | 0.055 |
| −yy | −0.067 | −0.175 | −0.066 | −0.004 | −0.015 | 0.026 | 0.081 | 0.064 |
| +zz | 0.099 | 0.054 | 0.194 | 0.010 | 0.008 | −0.053 | 0.092 | 0.051 |
| −zz | −0.109 | −0.063 | −0.210 | −0.016 | −0.008 | 0.052 | 0.096 | 0.049 |
| +yz | −0.003 | 0.000 | 0.012 | 0.077 | −0.015 | 0.013 | 0.036 | 0.014 |
| −yz | 0.003 | −0.001 | −0.013 | −0.077 | 0.016 | −0.011 | 0.038 | 0.012 |
| +xz | −0.021 | 0.011 | 0.005 | −0.015 | 0.076 | −0.004 | 0.037 | 0.012 |
| −xz | 0.020 | −0.013 | −0.009 | 0.015 | −0.074 | 0.003 | 0.036 | 0.012 |
| +xy | −0.029 | −0.016 | −0.055 | 0.011 | −0.003 | 0.046 | 0.021 | 0.036 |
| −xy | 0.032 | 0.027 | 0.049 | −0.015 | 0.002 | −0.038 | 0.019 | 0.045 |

Each column of the stiffness is the difference between two such stresses over 0.012. So C₁₁ = (0.205 − (−0.248))/0.012 = 37.7 GPa. Making the matrix symmetric and giving it the relaxed structure's symmetry changes no entry by more than 0.2 GPa.

| C (GPa) | xx | yy | zz | yz | xz | xy |
| --- | --- | --- | --- | --- | --- | --- |
| xx | 37.7 | 10.3 | 17.4 | −0.4 | −3.5 | −5.2 |
| yy | 10.3 | 28.4 | 10.0 | 0.1 | 2.1 | −3.4 |
| zz | 17.4 | 10.0 | 33.7 | 2.1 | 1.3 | −8.7 |
| yz | −0.4 | 0.1 | 2.1 | 12.9 | −2.6 | 2.1 |
| xz | −3.5 | 2.1 | 1.3 | −2.6 | 12.5 | −0.5 |
| xy | −5.2 | −3.4 | −8.7 | 2.1 | −0.5 | 7.1 |

Its least eigenvalue is 3.7 GPa, so it resists every strain. Its inverse is the compliance S, and one over the sum of S's upper left nine entries is the static bulk modulus under even pressure, 13.5 GPa.

#### Grüneisen parameters

The force constants were calculated again in each of the twelve strained cells. A mode with eigenvector e and angular frequency ω then has γᵢ = −⟨e|∂D/∂εᵢ|e⟩/(2ω²) = −∂ln ω/∂εᵢ, where D is the dynamical matrix, and its volume parameter is the mean of γ along x, y and z. The optical modes at Γ are these. Modes within 0.005 THz share their mean. No separate long-range electric term is added to the phonons, so the splitting of longitudinal from transverse optical modes is missing at Γ and rough near it.

| Mode | THz | Mostly | γ xx | γ yy | γ zz | γ volume |
| --- | --- | --- | --- | --- | --- | --- |
| 4 | 0.43 | Pb 75% | 3.89 | −9.04 | 12.57 | 2.47 |
| 5 | 0.76 | Pb 77% | 4.32 | 2.57 | 4.07 | 3.65 |
| 6 | 0.79 | Pb 72% | −3.08 | −5.11 | 1.34 | −2.28 |
| 7 | 0.80 | Pb 92% | 6.13 | 4.00 | 3.28 | 4.47 |
| 8 | 0.95 | Pb 77% | 0.15 | 2.90 | 3.68 | 2.24 |
| 9 | 1.06 | Pb 92% | −0.95 | −1.62 | −0.16 | −0.91 |
| 10 | 1.15 | Pb 90% | 6.60 | 2.91 | 2.68 | 4.06 |
| 11 | 1.25 | Pb 86% | 0.46 | 0.33 | 1.88 | 0.89 |
| 12 | 1.31 | Pb 73% | 1.07 | −0.54 | −0.26 | 0.09 |
| 13 | 1.37 | Pb 86% | 0.36 | 1.08 | 1.78 | 1.07 |
| 14 | 1.43 | Pb 75% | 0.19 | −0.02 | 2.79 | 0.98 |
| 15 | 1.51 | Pb 46% | 0.74 | 0.22 | 0.69 | 0.55 |
| 16 | 1.62 | Pb 45% | 0.55 | 0.78 | 5.57 | 2.30 |
| 17 | 1.66 | Pb 61% | 4.66 | 2.75 | 3.12 | 3.51 |
| 18 | 1.67 | Cl 47% | 8.55 | 4.80 | 5.09 | 6.15 |
| 19 | 1.87 | Pb 71% | −0.06 | 1.27 | 0.79 | 0.67 |
| 20 | 1.96 | Pb 43% | 2.44 | 1.07 | 2.15 | 1.89 |
| 21 | 1.98 | Pb 56% | 2.57 | 2.38 | 1.87 | 2.27 |
| 22 | 2.16 | Cl 52% | 0.61 | 0.18 | 0.96 | 0.58 |
| 23 | 2.40 | Cl 75% | 1.40 | 1.06 | 1.34 | 1.27 |
| 24 | 2.40 | Cl 63% | 1.67 | −0.58 | 0.02 | 0.37 |
| 25 | 2.46 | Pb 55% | 0.38 | −1.22 | 0.95 | 0.04 |
| 26 | 2.46 | Pb 52% | 0.38 | −1.22 | 0.95 | 0.04 |
| 27 | 2.52 | Cl 60% | 2.31 | 1.83 | 3.12 | 2.42 |
| 28 | 2.72 | Cl 67% | 1.92 | 1.57 | 0.72 | 1.40 |
| 29 | 2.87 | Cl 89% | 2.47 | 1.14 | 2.28 | 1.96 |
| 30 | 2.90 | Cl 74% | 0.47 | 0.64 | 1.19 | 0.77 |
| 31 | 2.95 | Cl 82% | −0.65 | −1.60 | 0.92 | −0.44 |
| 32 | 3.11 | Cl 84% | 1.75 | 1.72 | 1.89 | 1.79 |
| 33 | 3.19 | Cl 90% | 1.39 | 0.52 | 0.50 | 0.80 |
| 34 | 3.33 | Cl 91% | 2.22 | 2.95 | 1.38 | 2.18 |
| 35 | 3.44 | Cl 87% | 1.93 | −0.70 | −0.55 | 0.23 |
| 36 | 3.51 | Cl 87% | 1.61 | 2.33 | 1.52 | 1.82 |
| 37 | 3.52 | Cl 91% | 0.39 | −0.30 | 0.26 | 0.12 |
| 38 | 3.79 | Cl 91% | 0.87 | −1.55 | −0.41 | −0.36 |
| 39 | 3.81 | Cl 93% | 1.19 | 1.37 | 1.62 | 1.40 |
| 40 | 4.01 | Cl 96% | −1.02 | −1.13 | −0.89 | −1.01 |
| 41 | 4.22 | Cl 93% | 0.26 | −1.28 | 0.00 | −0.34 |
| 42 | 4.35 | Cl 95% | −0.95 | −1.18 | −0.41 | −0.85 |
| 43 | 4.41 | Cl 96% | 1.38 | 0.35 | 0.56 | 0.76 |
| 44 | 4.42 | Cl 96% | 0.19 | −0.27 | −0.35 | −0.15 |
| 45 | 4.52 | Cl 97% | 0.85 | 0.43 | 0.53 | 0.60 |
| 46 | 4.58 | Cl 98% | 0.12 | −0.31 | −0.13 | −0.11 |
| 47 | 4.63 | Cl 99% | −0.22 | 0.74 | 0.60 | 0.37 |
| 48 | 4.79 | Cl 95% | 1.14 | 0.42 | 0.98 | 0.84 |
| 49 | 4.87 | Cl 99% | 0.47 | 0.62 | 0.90 | 0.66 |
| 50 | 4.91 | Cl 92% | 0.88 | 0.15 | 0.07 | 0.37 |
| 51 | 4.96 | Cl 97% | 0.80 | 0.96 | 0.41 | 0.73 |
| 52 | 4.99 | Cl 99% | 0.67 | 1.48 | 0.24 | 0.80 |
| 53 | 5.00 | Cl 94% | 0.66 | 0.85 | 0.48 | 0.66 |
| 54 | 5.23 | Cl 88% | 0.68 | 0.54 | −0.21 | 0.34 |
| 55 | 5.32 | Cl 95% | 1.16 | 0.45 | 0.37 | 0.66 |
| 56 | 5.33 | Cl 94% | 0.87 | −0.06 | −0.30 | 0.17 |
| 57 | 5.38 | Cl 97% | 0.53 | 1.42 | 0.46 | 0.81 |
| 58 | 5.54 | Cl 91% | 1.25 | 0.87 | 0.96 | 1.03 |
| 59 | 5.71 | Cl 91% | 0.81 | 0.29 | 0.95 | 0.68 |
| 60 | 5.80 | Cl 93% | 0.05 | −0.10 | 0.16 | 0.03 |
| 61 | 5.88 | Cl 90% | 0.66 | 0.98 | 0.61 | 0.75 |
| 62 | 5.89 | Cl 97% | 1.11 | 0.93 | 0.55 | 0.86 |
| 63 | 6.00 | Cl 89% | 0.53 | 1.38 | 0.78 | 0.90 |
| 64 | 6.07 | Cl 95% | 1.83 | 4.05 | 1.68 | 2.52 |
| 65 | 6.17 | Cl 97% | 0.25 | 0.10 | 0.27 | 0.21 |
| 66 | 6.30 | Cl 92% | 0.87 | 1.82 | 1.16 | 1.28 |
| 67 | 6.36 | Cl 93% | 0.41 | 1.02 | 0.17 | 0.53 |
| 68 | 6.68 | Cl 95% | 0.21 | 0.12 | 1.49 | 0.61 |
| 69 | 6.81 | Cl 94% | 0.73 | 0.25 | 0.51 | 0.49 |
| 70 | 7.03 | Cl 92% | 0.07 | 0.00 | −0.15 | −0.03 |
| 71 | 7.10 | Cl 88% | 0.23 | 0.39 | 0.25 | 0.29 |
| 72 | 7.14 | Cl 93% | 0.43 | 0.02 | 0.23 | 0.23 |
| 73 | 9.32 | Cl 86% | −0.61 | −0.35 | −0.22 | −0.39 |
| 74 | 9.63 | Cl 90% | −0.12 | 0.17 | 0.01 | 0.02 |
| 75 | 9.75 | Cl 90% | 0.19 | 0.26 | 0.18 | 0.21 |
| 76 | 9.80 | Cl 88% | 0.70 | 0.42 | 0.51 | 0.54 |
| 77 | 10.26 | Cl 95% | 0.32 | 0.34 | 0.38 | 0.35 |
| 78 | 10.26 | Cl 93% | 0.32 | 0.34 | 0.38 | 0.35 |
| 79 | 10.49 | Cl 75% | 0.29 | 0.02 | 0.27 | 0.19 |
| 80 | 10.52 | Cl 74% | 0.35 | 0.22 | 0.43 | 0.33 |
| 81 | 10.57 | Cl 84% | 0.42 | 0.36 | 0.01 | 0.26 |
| 82 | 10.63 | Cl 83% | 0.42 | 0.33 | 0.04 | 0.26 |
| 83 | 10.91 | Cl 88% | 0.76 | 0.47 | 0.46 | 0.56 |
| 84 | 10.91 | Cl 89% | 0.76 | 0.47 | 0.46 | 0.56 |

Over the whole mesh, with the branches numbered by frequency at each wave vector:

| Branch | Range (THz) | Mean γ | Its standard deviation | Heat capacity at 300 K (k) | Mostly |
| --- | --- | --- | --- | --- | --- |
| 1 | 0.33i to 0.60 | 0.13 | 6.15 | 0.914 | Pb 77% |
| 2 | 0.13 to 0.74 | 3.25 | 2.33 | 0.999 | Pb 78% |
| 3 | 0.21 to 0.83 | 2.79 | 1.70 | 0.999 | Pb 75% |
| 4 | 0.44 to 0.92 | 2.64 | 1.41 | 0.999 | Pb 77% |
| 5 | 0.68 to 0.96 | 2.34 | 1.62 | 0.998 | Pb 80% |
| 6 | 0.78 to 1.01 | 2.40 | 1.21 | 0.998 | Pb 82% |
| 7 | 0.85 to 1.04 | 2.35 | 1.31 | 0.998 | Pb 78% |
| 8 | 0.94 to 1.10 | 1.82 | 1.04 | 0.998 | Pb 78% |
| 9 | 1.03 to 1.19 | 1.50 | 0.92 | 0.997 | Pb 78% |
| 10 | 1.08 to 1.25 | 1.28 | 0.90 | 0.997 | Pb 80% |
| 11 | 1.16 to 1.30 | 1.22 | 0.85 | 0.997 | Pb 77% |
| 12 | 1.20 to 1.42 | 1.44 | 0.89 | 0.996 | Pb 73% |
| 13 | 1.26 to 1.58 | 2.05 | 0.75 | 0.996 | Pb 59% |
| 14 | 1.36 to 1.63 | 2.14 | 0.90 | 0.995 | Pb 54% |
| 15 | 1.41 to 1.73 | 2.52 | 0.91 | 0.995 | Pb 51% |
| 16 | 1.56 to 1.77 | 2.46 | 1.11 | 0.994 | Pb 54% |
| 17 | 1.63 to 1.83 | 2.14 | 0.91 | 0.994 | Pb 49% |
| 18 | 1.68 to 1.88 | 2.24 | 0.99 | 0.993 | Pb 45% |
| 19 | 1.79 to 1.96 | 1.47 | 0.90 | 0.993 | Pb 51% |
| 20 | 1.83 to 2.02 | 1.64 | 0.94 | 0.992 | Pb 41% |
| 21 | 1.96 to 2.16 | 1.43 | 0.74 | 0.991 | Pb 43% |
| 22 | 2.08 to 2.29 | 0.88 | 0.61 | 0.990 | Cl 41% |
| 23 | 2.19 to 2.40 | 0.30 | 0.62 | 0.989 | Pb 47% |
| 24 | 2.31 to 2.43 | 0.25 | 0.66 | 0.988 | Pb 45% |
| 25 | 2.36 to 2.53 | 0.78 | 0.40 | 0.987 | Cl 61% |
| 26 | 2.44 to 2.63 | 1.34 | 0.44 | 0.986 | Cl 70% |
| 27 | 2.49 to 2.69 | 1.30 | 0.37 | 0.986 | Cl 72% |
| 28 | 2.62 to 2.77 | 1.26 | 0.32 | 0.985 | Cl 73% |
| 29 | 2.68 to 2.87 | 1.20 | 0.51 | 0.984 | Cl 78% |
| 30 | 2.76 to 3.01 | 0.82 | 0.54 | 0.982 | Cl 83% |
| 31 | 2.92 to 3.08 | 0.69 | 0.54 | 0.981 | Cl 87% |
| 32 | 2.97 to 3.19 | 0.66 | 0.60 | 0.980 | Cl 86% |
| 33 | 3.16 to 3.36 | 0.85 | 0.40 | 0.978 | Cl 86% |
| 34 | 3.28 to 3.51 | 1.71 | 0.70 | 0.976 | Cl 89% |
| 35 | 3.40 to 3.59 | 1.28 | 0.51 | 0.974 | Cl 88% |
| 36 | 3.47 to 3.64 | 1.14 | 0.45 | 0.973 | Cl 87% |
| 37 | 3.54 to 3.74 | 1.35 | 0.52 | 0.972 | Cl 88% |
| 38 | 3.66 to 3.83 | 0.39 | 0.52 | 0.971 | Cl 92% |
| 39 | 3.73 to 4.12 | −0.34 | 0.50 | 0.968 | Cl 94% |
| 40 | 3.97 to 4.20 | −0.63 | 0.34 | 0.965 | Cl 95% |
| 41 | 4.17 to 4.34 | −0.20 | 0.52 | 0.963 | Cl 96% |
| 42 | 4.22 to 4.43 | 0.14 | 0.48 | 0.961 | Cl 96% |
| 43 | 4.31 to 4.50 | 0.17 | 0.34 | 0.960 | Cl 96% |
| 44 | 4.39 to 4.57 | 0.48 | 0.38 | 0.958 | Cl 96% |
| 45 | 4.47 to 4.65 | 0.50 | 0.31 | 0.957 | Cl 97% |
| 46 | 4.54 to 4.72 | 0.30 | 0.39 | 0.955 | Cl 96% |
| 47 | 4.63 to 4.76 | 0.35 | 0.33 | 0.954 | Cl 96% |
| 48 | 4.67 to 4.84 | 0.44 | 0.37 | 0.953 | Cl 96% |
| 49 | 4.77 to 4.96 | 0.43 | 0.21 | 0.951 | Cl 96% |
| 50 | 4.84 to 5.00 | 0.53 | 0.21 | 0.950 | Cl 96% |
| 51 | 4.93 to 5.09 | 0.46 | 0.26 | 0.948 | Cl 96% |
| 52 | 4.96 to 5.18 | 0.50 | 0.24 | 0.947 | Cl 95% |
| 53 | 5.03 to 5.25 | 0.64 | 0.21 | 0.945 | Cl 96% |
| 54 | 5.14 to 5.32 | 0.52 | 0.21 | 0.944 | Cl 95% |
| 55 | 5.19 to 5.38 | 0.52 | 0.19 | 0.942 | Cl 94% |
| 56 | 5.29 to 5.47 | 0.58 | 0.16 | 0.940 | Cl 94% |
| 57 | 5.38 to 5.56 | 0.69 | 0.19 | 0.938 | Cl 94% |
| 58 | 5.50 to 5.66 | 0.70 | 0.29 | 0.936 | Cl 93% |
| 59 | 5.56 to 5.72 | 0.62 | 0.16 | 0.935 | Cl 92% |
| 60 | 5.62 to 5.84 | 0.52 | 0.19 | 0.933 | Cl 93% |
| 61 | 5.75 to 5.90 | 0.91 | 0.31 | 0.930 | Cl 91% |
| 62 | 5.84 to 5.97 | 0.92 | 0.42 | 0.929 | Cl 92% |
| 63 | 5.91 to 6.05 | 0.81 | 0.43 | 0.927 | Cl 92% |
| 64 | 5.99 to 6.16 | 1.40 | 0.61 | 0.925 | Cl 92% |
| 65 | 6.06 to 6.32 | 0.74 | 0.56 | 0.922 | Cl 93% |
| 66 | 6.29 to 6.44 | 1.24 | 0.49 | 0.918 | Cl 92% |
| 67 | 6.35 to 6.63 | 0.60 | 0.35 | 0.915 | Cl 94% |
| 68 | 6.64 to 6.73 | 0.68 | 0.06 | 0.910 | Cl 94% |
| 69 | 6.75 to 6.91 | 0.56 | 0.08 | 0.906 | Cl 93% |
| 70 | 6.94 to 7.10 | 0.10 | 0.07 | 0.901 | Cl 90% |
| 71 | 7.04 to 7.23 | 0.09 | 0.13 | 0.898 | Cl 92% |
| 72 | 7.15 to 7.32 | 0.21 | 0.03 | 0.895 | Cl 92% |
| 73 | 9.30 to 9.43 | −0.39 | 0.01 | 0.833 | Cl 86% |
| 74 | 9.61 to 9.69 | 0.14 | 0.17 | 0.823 | Cl 90% |
| 75 | 9.70 to 9.79 | 0.25 | 0.22 | 0.820 | Cl 89% |
| 76 | 9.77 to 9.92 | 0.41 | 0.09 | 0.817 | Cl 90% |
| 77 | 10.22 to 10.27 | 0.33 | 0.04 | 0.803 | Cl 94% |
| 78 | 10.27 to 10.32 | 0.34 | 0.05 | 0.802 | Cl 94% |
| 79 | 10.43 to 10.50 | 0.31 | 0.07 | 0.796 | Cl 78% |
| 80 | 10.46 to 10.54 | 0.25 | 0.04 | 0.795 | Cl 78% |
| 81 | 10.57 to 10.70 | 0.26 | 0.02 | 0.790 | Cl 81% |
| 82 | 10.61 to 10.73 | 0.26 | 0.01 | 0.789 | Cl 81% |
| 83 | 10.90 to 10.95 | 0.58 | 0.02 | 0.780 | Cl 88% |
| 84 | 10.91 to 10.97 | 0.55 | 0.02 | 0.780 | Cl 88% |

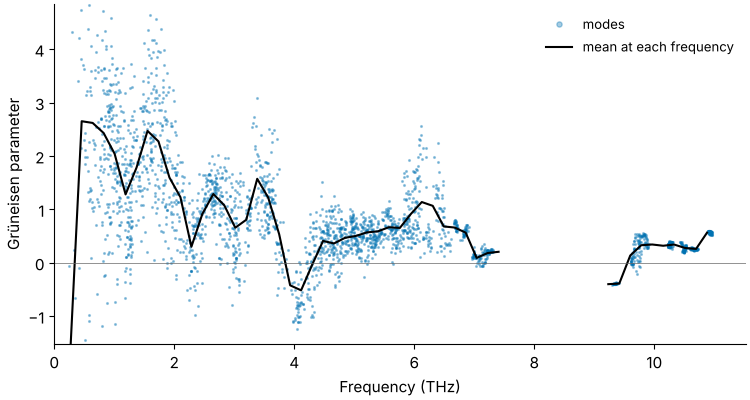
The volume Grüneisen parameters of 2,500 modes of S7 picked at random from the mesh, of which 21 lie outside the plot. A positive one softens as the crystal swells. Modes with a negative one hold 9.2% of the heat capacity at 300 K.

#### Expansion to first order

Warming at a fixed cell builds up a thermal pressure, positive in compression, whose slope with temperature is Σ c·γᵢ/V over the modes, where c is a mode's heat capacity. Letting the cell yield turns that into α = S·Σ c·γ/V. At 300 K, Cv = 2.8223 k per atom and V = 24.960 Å³ per atom, so Cv/V = 1.5611 MPa/K.

| Direction | γ, weighted by heat capacity | Thermal pressure's slope (MPa/K) | α (10⁻⁶/K) |
| --- | --- | --- | --- |
| xx | 1.190 | 1.858 | 35.43 |
| yy | 0.563 | 0.879 | 3.67 |
| zz | 1.080 | 1.686 | −0.87 |
| yz | 0.151 | 0.236 | 40.63 |
| xz | 0.032 | 0.049 | 17.06 |
| xy | −0.573 | −0.895 | −110.50 |

The first three add up to a volume coefficient of 38.2×10⁻⁶/K, and the shears are engineering strains. The tensor's principal values are −47.7, 8.5, 77.4×10⁻⁶/K. Zero-point motion alone swells the static cell by 0.45% in volume. The heat capacity at constant pressure adds T·V·α·C·α, which is 0.0959 k per atom at 300 K.

| T (K) | γ = αBV/Cv | α along a (10⁻⁶/K) | along b | along c | α volume | Volume over the static one (%) | Cp (J/(K mol of atoms)) |
| --- | --- | --- | --- | --- | --- | --- | --- |
| 30 | 0.263 | 16.88 | 8.15 | −21.24 | 7.44 | 0.445 | 5.763 |
| 40 | 0.310 | 20.50 | 10.57 | −22.55 | 12.04 | 0.454 | 7.920 |
| 50 | 0.319 | 23.34 | 12.74 | −23.83 | 15.50 | 0.468 | 9.931 |
| 75 | 0.327 | 28.01 | 16.86 | −25.07 | 22.45 | 0.516 | 14.082 |
| 100 | 0.331 | 30.64 | 19.50 | −24.97 | 27.46 | 0.579 | 17.035 |
| 125 | 0.333 | 32.23 | 21.21 | −24.66 | 30.86 | 0.652 | 19.108 |
| 150 | 0.333 | 33.27 | 22.36 | −24.40 | 33.16 | 0.732 | 20.583 |
| 200 | 0.332 | 34.46 | 23.72 | −24.07 | 35.91 | 0.906 | 22.456 |
| 250 | 0.331 | 35.09 | 24.45 | −23.89 | 37.37 | 1.089 | 23.552 |
| 300 | 0.331 | 35.46 | 24.88 | −23.79 | 38.23 | 1.278 | 24.264 |
| 350 | 0.330 | 35.69 | 25.15 | −23.72 | 38.77 | 1.471 | 24.768 |
| 400 | 0.330 | 35.85 | 25.33 | −23.68 | 39.13 | 1.666 | 25.153 |

Under 30 K the mesh is too coarse for the few modes that count. By 450 K the strain from warming has passed 1.7% in the mean or 3% in one direction, and a theory of first order gives no value.

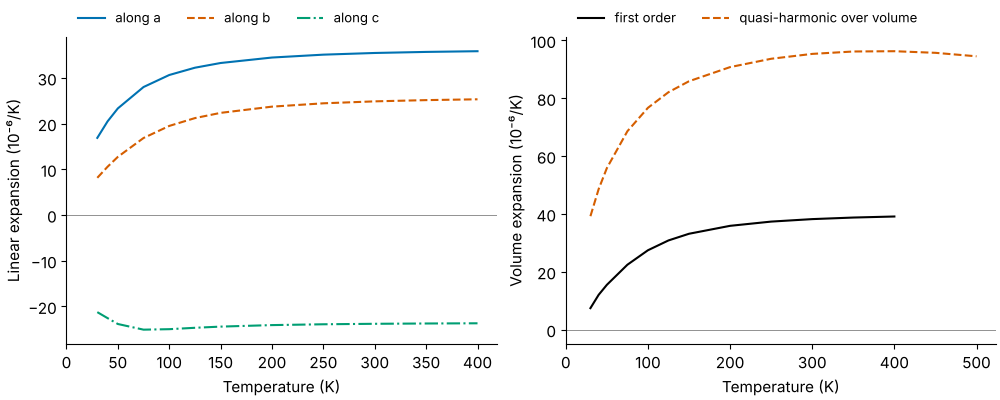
The coefficients of thermal expansion of S7, along the conventional cell's axes to first order (left) and of its volume (right). The first-order curves end before the strain from warming passes 1.7% in the mean or 3% in one direction. The quasi-harmonic curve ends where its least free energy leaves the volumes in the fit, or at 1,000 K.

#### The quasi-harmonic approximation over volume

At each of these volumes the cell's shape and the atoms were relaxed in the static potential, and the phonons were calculated again. Energies are in meV per atom, the static one being measured from the static minimum.

| Change (%) | Volume (Å³/atom) | Static energy | Static pressure (GPa) | Lowest mode (THz) | Mean (THz) | Phonons' free energy at 0 K | 300 K | 600 K | 900 K | In the fit |
| --- | --- | --- | --- | --- | --- | --- | --- | --- | --- | --- |
| −3.5 | 24.087 | 2.06 | 0.869 | 0.33i | 4.687 | 29.08 | −38.50 | −188.20 | −377.64 | no |
| −2.0 | 24.461 | 0.57 | 0.417 | 0.31i | 4.636 | 28.76 | −39.79 | −190.72 | −381.40 | no |
| −1.0 | 24.711 | 0.13 | 0.183 | 0.41i | 4.601 | 28.54 | −40.86 | −192.71 | −384.28 | no |
| 0.0 | 24.960 | 0.00 | 0.000 | 0.33i | 4.580 | 28.41 | −41.44 | −193.90 | −386.11 | yes |
| 1.0 | 25.210 | 0.11 | −0.153 | 0.24i | 4.559 | 28.28 | −42.11 | −195.28 | −388.21 | yes |
| 2.0 | 25.460 | 0.47 | −0.296 | 0.23i | 4.535 | 28.13 | −42.76 | −196.55 | −390.11 | yes |
| 3.5 | 25.834 | 1.38 | −0.480 | 0.23i | 4.498 | 27.90 | −43.88 | −198.73 | −393.36 | yes |
| 5.0 | 26.208 | 2.64 | −0.606 | 0.18i | 4.471 | 27.73 | −44.67 | −200.28 | −395.66 | yes |
| 7.0 | 26.708 | 3.43 | −0.519 | 0.27i | 4.460 | 27.67 | −44.97 | −200.82 | −396.43 | no |
| 9.5 | 27.332 | 6.04 | −0.805 | 0.28i | 4.403 | 27.31 | −46.54 | −203.85 | −400.94 | no |

Modes that are imaginary or under 0.1 THz are left out of the sums, and take their entropy with them. So the fit uses the longest run of volumes round the static one in which a real lowest mode keeps a third of its frequency, the share that is left out changes by under 0.05%, the cell relaxed, and the results lie on smooth curves.

The static energy is fitted by a third-order Birch–Murnaghan curve, which gives the calculated pressures within 0.02 GPa, and the phonons' free energy by a parabola, which misses it at 300 K by at most 0.083 meV per atom. Their sum F is least at the equilibrium volume. There B = V·∂²F/∂V², α = (∂s/∂V)/B with s the entropy, and Cp = Cv + T·V·B·α².

| T (K) | Volume (Å³/atom) | B (GPa) | α volume (10⁻⁶/K) | The same to first order | Cp (J/(K mol of atoms)) |
| --- | --- | --- | --- | --- | --- |
| 0 | 25.1195 | 16.7 | 0.0 | 0.0 | 0.000 |
| 50 | 25.1576 | 16.4 | 55.9 | 15.5 | 9.958 |
| 75 | 25.1969 | 16.2 | 68.6 | 22.5 | 14.092 |
| 100 | 25.2431 | 15.9 | 76.7 | 27.5 | 17.028 |
| 125 | 25.2933 | 15.6 | 82.1 | 30.9 | 19.083 |
| 150 | 25.3464 | 15.3 | 85.9 | 33.2 | 20.539 |
| 200 | 25.4590 | 14.7 | 90.8 | 35.9 | 22.372 |
| 250 | 25.5769 | 14.2 | 93.7 | 37.4 | 23.425 |
| 300 | 25.6980 | 13.7 | 95.4 | 38.2 | 24.086 |
| 350 | 25.8215 | 13.2 | 96.2 | 38.8 | 24.532 |
| 400 | 25.9460 | 12.8 | 96.3 | 39.1 | 24.846 |
| 450 | 26.0711 | 12.4 | 95.7 | none | 25.075 |
| 500 | 26.1953 | 12.1 | 94.5 | none | 25.243 |

By 600 K the least free energy has left the volumes in the fit, and no value is given.

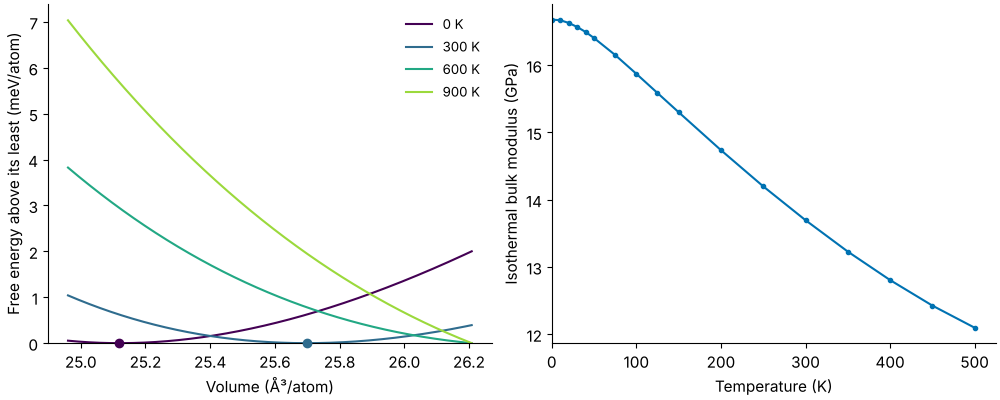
The fitted quasi-harmonic free energy of S7 against volume, each curve measured from its own lowest value, with a dot on each minimum that lies inside the range (left). The bulk modulus is the curvature at the minimum (right).

#### Error bars

A repeat of S7 in a supercell of 112 atoms had 0.51% of its interpolated modes imaginary beyond 0.3i THz, so it gives no value, and the results are sensitive to those settings.

The potential was tested against r²SCAN+rVV10 in a cell of 28 atoms of S7, at rest and with every atom moved at random by about 0.06 Å along each axis, one way and then the opposite way. The part of the forces that changes sign is harmonic, and the part that keeps its sign is anharmonic.

| Part | DFT's rms force (eV/Å) | The potential's over DFT's, by least squares | Rms miss |
| --- | --- | --- | --- |
| Harmonic | 0.5378 | 1.01 | 5% |
| Anharmonic | 0.1057 | 1.00 | 4% |

Scaling each set of constants to match DFT gives a further row. The expansion goes as the cubic constants over the square of the harmonic ones, γ as their plain ratio, B as the harmonic ones, and the entropy as −1.5R times their logarithm.

| Value | Source | Arithmetic | Change |
| --- | --- | --- | --- |
| Volume expansion, first order (10⁻⁶/K) | the two theories | 95.36 − 38.23 | 57.13 |
| Volume expansion, first order (10⁻⁶/K) | the potential against DFT | 38.23 × (1.01²/1.00 − 1) | 0.77 |
| Volume expansion, quasi-harmonic over volume (10⁻⁶/K) | the two theories | 38.23 − 95.36 | −57.13 |
| Volume expansion, quasi-harmonic over volume (10⁻⁶/K) | the potential against DFT | 95.36 × (1.01²/1.00 − 1) | 1.92 |
| Grüneisen parameter, αBV/Cv | the two theories | 57.13 × 0.0086, which is BV/Cv in 10⁶ K | 0.49 |
| Grüneisen parameter, αBV/Cv | the potential against DFT | 0.33 × (1.01/1.00 − 1) | 0.00 |
| Cp (J/(K mol of atoms)) | the expansion's bar | 2 × 57.14/133.68 × 0.80, which is Cp − Cv; 133.68 is the sum of the principal expansions without their signs | 0.68 |
| Vibrational entropy (J/(K mol of atoms)) | the potential against DFT | 1.5R × ln 1.01 | 0.12 |
| Static bulk modulus (GPa) | the potential against DFT | 13.50 × (1/1.01 − 1) | −0.13 |
| Bulk modulus, quasi-harmonic over volume (GPa) | the potential against DFT | 13.70 × (1/1.01 − 1) | −0.14 |

A value's bar is the root of the sum of the squares of its changes, and at least one in the last place that is printed.

### The polymorph's values

| At 300 K | Value | Error bar | The bar covers |
| --- | --- | --- | --- |
| Volume expansion, first order (10⁻⁶/K) | 38.2 | ±57.1 | the two theories; the potential against DFT |
| Volume expansion, quasi-harmonic over volume (10⁻⁶/K) | 95.4 | ±57.2 | the two theories; the potential against DFT |
| Grüneisen parameter, αBV/Cv | 0.33 | ±0.49 | the two theories; the potential against DFT |
| Cp (J/(K mol of atoms)) | 24.26 | ±0.68 | the expansion's bar |
| Vibrational entropy (J/(K mol of atoms)) | 39.78 | ±0.12 | the potential against DFT |
| Static bulk modulus (GPa) | 13.5 | ±0.1 | the potential against DFT |
| Bulk modulus, quasi-harmonic over volume (GPa) | 13.7 | ±0.1 | the potential against DFT |
| Cp (J/(g K)) | 0.290 | ±0.008 | the expansion's bar |
| Debye temperature of the hot limit, from the mean square frequency (K) | 338 | not calculated | nothing |

The linear expansion of S7 at 300 K, to first order and in 10⁻⁶/K, is:

| Run | Along a | Along b | Along c | Least principal value | Middle | Greatest |
| --- | --- | --- | --- | --- | --- | --- |
| Main | 35.5 | 24.9 | −23.8 | −47.7 | 8.5 | 77.4 |

As a test, six supercells were drawn from the harmonic phonons' own distribution of displacements, with zero-point motion. This is the rms force that the harmonic constants miss in them, as a share of the whole, at the first of 100, 300 and 600 K where it passes 40%. A large share need not shift an element's mean frequency much.

| T (K) | All atoms of S7 | Cl | Pt | Pb |
| --- | --- | --- | --- | --- |
| 300 | 38% | 37% | 19% | 60% |
| 600 | 56% | 54% | 26% | 74% |

No bar covers anharmonicity beyond the quasi-harmonic level or the functional's error. The test against DFT enters only as overall ratios of the forces in a fixed cell, and strains nothing, so the potential's error can be far over these bars, most of all in the bulk modulus. A repeat of S7 in a supercell of 112 atoms had 0.51% of its interpolated modes imaginary beyond 0.3i THz, so it gives no value, and the results are sensitive to those settings. Even at 100 K the two routes give 27.5 and 76.7 × 10⁻⁶/K for S7, so their difference may be partly numerical. With the force constants interpolated between the supercell's own wave vectors, S7 has imaginary modes down to 0.34i THz, which are left out of any sum that meets them. At q = (−1/12, −1/6, −1/6) in the conventional cell's reciprocal axes, interpolation gives 0.34i THz, and a supercell that holds that wave vector gives 0.38 THz. So that mode is an artefact of the interpolation. False softness tends to overstate the atoms' thermal motion, and makes other values that hang on the lowest modes less sure. In S7 56% of the rms force at 600 K isn't harmonic, so its values at that temperature and above are rough. For Pb in S7 60% of the rms force isn't harmonic at 300 K, so that element's motion is rough from there. No separate long-range electric term is added to the phonons, so the splitting of longitudinal from transverse optical modes is missing at Γ and rough near it. Values above room temperature assume that the phase survives.



## Thermal conductivity of the lattice of polymorph S7

The phonons here are calculated in the learned interatomic potential that was used for the structure search.

Phonons carry heat in two ways. Each mode travels as a particle until it is scattered, which gives κ = Σ c·v·v·τ/V from its heat capacity c, group velocity v and lifetime τ. Where branches lie closer together than their widths, heat also passes between them like a wave. That second part, the coherence, comes from the terms of the Green–Kubo formula that join two different branches at one wave vector, each weighted by a Lorentzian of their difference in frequency with the sum of their widths. It is negligible in simple crystals, but its share grows with temperature, and it can dominate in large or soft cells. Both need the modes' widths, and so the cubic part of the energy.

### Polymorph S7

The structure (28 atoms in the primitive cell) is at rest in the potential, and its harmonic constants come from a supercell of 224 atoms.

#### How anharmonic it is

Six supercells were drawn at each temperature from the harmonic phonons' own distribution of displacements, with zero-point motion and without modes under 0.3 THz. The measure is the rms of the force that the harmonic constants miss, over the rms of the whole force. Perturbation theory is taken here to be rough where that passes 0.4.

| T (K) | All atoms | Cl | Pt | Pb |
| --- | --- | --- | --- | --- |
| 100 | 0.192 | 0.192 | 0.149 | 0.318 |
| 300 | 0.384 | 0.371 | 0.188 | 0.602 |
| 600 | 0.556 | 0.542 | 0.258 | 0.739 |

#### Third-order force constants

Each atom of the primitive cell was moved by ±0.03 Å along each axis, together with each atom within 6.34 Å of it, in a supercell of 112 atoms. That took 44,568 supercells. From the force F on a third atom, Φ = −[F(+,+) − F(+,−) − F(−,+) + F(−,−)]/(4h²), where h is the step. The constants were kept for the 28,246 ordered sets of three atoms, the first in the primitive cell, that all lie within that range of one another. They should not depend on the order of the three, and averaging over the orders changed them by 1.17%. They should also sum to zero over any one atom, since moving the whole crystal costs nothing. The cut-off breaks that rule slightly, and restoring it changed them by 1.15%.

#### Widths

A mode decays into two others, or merges with one, at a rate given by the golden rule, and its width is that rate over 2π. The sum runs over a mesh of 216 wave vectors, of which 112 are distinct, with tetrahedra for the conservation of energy. Natural isotopes add a width that doesn't depend on temperature. Widths here are full widths in THz, and a lifetime is τ = 1/(2π × width). These are the optical modes at Γ. The rule fails for a mode that is wider than its frequency, and overstates the isotopes' width in a flat branch. No separate long-range electric term is added to the phonons, so the splitting of longitudinal from transverse optical modes is missing at Γ and rough near it.

| Mode | THz | Width at 100 K | 300 K | 600 K | From isotopes | Lifetime at 300 K (ps) |
| --- | --- | --- | --- | --- | --- | --- |
| 4 | 0.43 | 0.1115 | 0.3469 | overdamped | 0.0000 | 0.459 |
| 5 | 0.76 | 0.0660 | 0.2167 | 0.4377 | 0.0000 | 0.735 |
| 6 | 0.79 | 0.1426 | 0.4488 | overdamped | 0.0000 | 0.355 |
| 7 | 0.80 | 0.0522 | 0.1698 | 0.3426 | 0.0000 | 0.937 |
| 8 | 0.95 | 0.0279 | 0.0896 | 0.1805 | 0.0000 | 1.78 |
| 9 | 1.06 | 0.0880 | 0.2775 | 0.5581 | 0.0000 | 0.573 |
| 10 | 1.15 | 0.0638 | 0.1995 | 0.4009 | 0.0000 | 0.797 |
| 11 | 1.25 | 0.0415 | 0.1316 | 0.2649 | 0.0001 | 1.21 |
| 12 | 1.31 | 0.0601 | 0.1888 | 0.3795 | 0.0000 | 0.843 |
| 13 | 1.37 | 0.0555 | 0.1742 | 0.3501 | 0.0000 | 0.914 |
| 14 | 1.43 | 0.1136 | 0.3468 | 0.6949 | 0.0001 | 0.459 |
| 15 | 1.51 | 0.0571 | 0.1769 | 0.3551 | 0.0001 | 0.899 |
| 16 | 1.62 | 0.1786 | 0.5442 | 1.0903 | 0.0002 | 0.292 |
| 17 | 1.66 | 0.0859 | 0.2655 | 0.5328 | 0.0001 | 0.599 |
| 18 | 1.67 | 0.1335 | 0.4081 | 0.8180 | 0.0002 | 0.390 |
| 19 | 1.87 | 0.1577 | 0.4804 | 0.9625 | 0.0003 | 0.331 |
| 20 | 1.96 | 0.0621 | 0.1971 | 0.3967 | 0.0003 | 0.806 |
| 21 | 1.98 | 0.0635 | 0.1970 | 0.3955 | 0.0002 | 0.807 |
| 22 | 2.16 | 0.1138 | 0.3536 | 0.7100 | 0.0003 | 0.450 |
| 23 | 2.40 | 0.1027 | 0.3174 | 0.6369 | 0.0009 | 0.500 |
| 24 | 2.40 | 0.1731 | 0.5297 | 1.0618 | 0.0006 | 0.300 |
| 25 | 2.46 | 0.2006 | 0.6128 | 1.2281 | 0.0005 | 0.259 |
| 26 | 2.46 | 0.1160 | 0.3609 | 0.7247 | 0.0009 | 0.440 |
| 27 | 2.52 | 0.0885 | 0.2754 | 0.5531 | 0.0010 | 0.576 |
| 28 | 2.72 | 0.1584 | 0.4881 | 0.9793 | 0.0020 | 0.325 |
| 29 | 2.87 | 0.1199 | 0.3730 | 0.7492 | 0.0018 | 0.425 |
| 30 | 2.90 | 0.1483 | 0.4536 | 0.9094 | 0.0022 | 0.349 |
| 31 | 2.95 | 0.2491 | 0.7575 | 1.5174 | 0.0040 | 0.209 |
| 32 | 3.11 | 0.1012 | 0.3186 | 0.6409 | 0.0019 | 0.496 |
| 33 | 3.19 | 0.2922 | 0.9103 | 1.8280 | 0.0016 | 0.175 |
| 34 | 3.33 | 0.1866 | 0.5812 | 1.1674 | 0.0021 | 0.273 |
| 35 | 3.44 | 0.2081 | 0.6429 | 1.2903 | 0.0050 | 0.246 |
| 36 | 3.51 | 0.1708 | 0.5373 | 1.0809 | 0.0045 | 0.294 |
| 37 | 3.52 | 0.2162 | 0.6628 | 1.3295 | 0.0048 | 0.238 |
| 38 | 3.79 | 0.2227 | 0.6950 | 1.3959 | 0.0036 | 0.228 |
| 39 | 3.81 | 0.2221 | 0.6785 | 1.3604 | 0.0018 | 0.234 |
| 40 | 4.01 | 0.3090 | 0.9365 | 1.8755 | 0.0113 | 0.168 |
| 41 | 4.22 | 0.2548 | 0.7750 | 1.5531 | 0.0099 | 0.203 |
| 42 | 4.35 | 0.3208 | 0.9658 | 1.9329 | 0.0079 | 0.163 |
| 43 | 4.41 | 0.2081 | 0.6257 | 1.2523 | 0.0078 | 0.251 |
| 44 | 4.42 | 0.1929 | 0.5874 | 1.1772 | 0.0052 | 0.269 |
| 45 | 4.52 | 0.1033 | 0.3113 | 0.6233 | 0.0059 | 0.502 |
| 46 | 4.58 | 0.2560 | 0.7630 | 1.5257 | 0.0083 | 0.206 |
| 47 | 4.63 | 0.1820 | 0.5403 | 1.0799 | 0.0092 | 0.290 |
| 48 | 4.79 | 0.1382 | 0.4129 | 0.8260 | 0.0097 | 0.377 |
| 49 | 4.87 | 0.1510 | 0.4469 | 0.8931 | 0.0083 | 0.350 |
| 50 | 4.91 | 0.1597 | 0.4755 | 0.9507 | 0.0049 | 0.331 |
| 51 | 4.96 | 0.0994 | 0.2955 | 0.5909 | 0.0205 | 0.504 |
| 52 | 4.99 | 0.1953 | 0.5753 | 1.1489 | 0.0116 | 0.271 |
| 53 | 5.00 | 0.0782 | 0.2332 | 0.4665 | 0.0121 | 0.649 |
| 54 | 5.23 | 0.1615 | 0.4891 | 0.9796 | 0.0097 | 0.319 |
| 55 | 5.32 | 0.1245 | 0.3624 | 0.7230 | 0.0136 | 0.423 |
| 56 | 5.33 | 0.2702 | 0.7916 | 1.5801 | 0.0096 | 0.199 |
| 57 | 5.38 | 0.1932 | 0.5682 | 1.1345 | 0.0087 | 0.276 |
| 58 | 5.54 | 0.1493 | 0.4478 | 0.8960 | 0.0142 | 0.345 |
| 59 | 5.71 | 0.0504 | 0.1491 | 0.2980 | 0.0325 | 0.876 |
| 60 | 5.80 | 0.1670 | 0.4848 | 0.9668 | 0.0061 | 0.324 |
| 61 | 5.88 | 0.1903 | 0.5594 | 1.1168 | 0.0198 | 0.275 |
| 62 | 5.89 | 0.2241 | 0.6494 | 1.2946 | 0.0111 | 0.241 |
| 63 | 6.00 | 0.1931 | 0.5668 | 1.1316 | 0.0079 | 0.277 |
| 64 | 6.07 | 0.5947 | 1.7388 | 3.4689 | 0.0377 | 0.0896 |
| 65 | 6.17 | 0.2136 | 0.6117 | 1.2181 | 0.0149 | 0.254 |
| 66 | 6.30 | 0.2898 | 0.8243 | 1.6398 | 0.0002 | 0.193 |
| 67 | 6.36 | 0.2268 | 0.6455 | 1.2846 | 0.0156 | 0.241 |
| 68 | 6.68 | 0.1156 | 0.3209 | 0.6372 | 0.1083 | 0.371 |
| 69 | 6.81 | 0.1251 | 0.3489 | 0.6929 | 0.0540 | 0.395 |
| 70 | 7.03 | 0.1117 | 0.3006 | 0.5946 | 0.0529 | 0.450 |
| 71 | 7.10 | 0.1350 | 0.3604 | 0.7122 | 0.0725 | 0.368 |
| 72 | 7.14 | 0.1649 | 0.4402 | 0.8696 | 0.0364 | 0.334 |
| 73 | 9.32 | 0.0323 | 0.0936 | 0.1868 | 0.2908 | 0.414 |
| 74 | 9.63 | 0.0309 | 0.0855 | 0.1695 | 0.2055 | 0.547 |
| 75 | 9.75 | 0.0345 | 0.0932 | 0.1843 | 0.2329 | 0.488 |
| 76 | 9.80 | 0.0355 | 0.0915 | 0.1801 | 0.1223 | 0.744 |
| 77 | 10.26 | 0.0354 | 0.0907 | 0.1783 | 0.0644 | 1.03 |
| 78 | 10.26 | 0.0369 | 0.0973 | 0.1918 | 0.0458 | 1.11 |
| 79 | 10.49 | 0.0175 | 0.0454 | 0.0893 | 0.3902 | 0.365 |
| 80 | 10.52 | 0.0226 | 0.0564 | 0.1105 | 0.1532 | 0.759 |
| 81 | 10.57 | 0.0203 | 0.0541 | 0.1067 | 0.0000 | 2.94 |
| 82 | 10.63 | 0.0224 | 0.0602 | 0.1189 | 0.2291 | 0.550 |
| 83 | 10.91 | 0.0195 | 0.0482 | 0.0941 | the rule fails | none |
| 84 | 10.91 | 0.0223 | 0.0558 | 0.1093 | the rule fails | none |

Over the whole mesh at 300 K, with the branches numbered by frequency and the means weighted by heat capacity:

| Branch | Mean THz | Heat capacity (kJ/(m³ K)) | Mean speed (km/s) | Mean width (THz) | Particle conductivity (mW/(m K)) |
| --- | --- | --- | --- | --- | --- |
| 1 | 0.42 | 18.2 | 1.076 | 0.2012 | 10.6 |
| 2 | 0.54 | 19.7 | 0.759 | 0.1726 | 11.4 |
| 3 | 0.66 | 19.6 | 0.737 | 0.1306 | 8.4 |
| 4 | 0.76 | 19.7 | 0.674 | 0.1469 | 4.9 |
| 5 | 0.85 | 19.7 | 0.452 | 0.1651 | 2.1 |
| 6 | 0.91 | 19.7 | 0.385 | 0.1632 | 1.4 |
| 7 | 0.98 | 19.7 | 0.374 | 0.2008 | 1.0 |
| 8 | 1.03 | 19.7 | 0.337 | 0.1824 | 1.0 |
| 9 | 1.10 | 19.7 | 0.373 | 0.1758 | 1.2 |
| 10 | 1.16 | 19.7 | 0.355 | 0.1682 | 1.1 |
| 11 | 1.23 | 19.7 | 0.330 | 0.1694 | 0.9 |
| 12 | 1.29 | 19.7 | 0.393 | 0.2029 | 1.1 |
| 13 | 1.40 | 19.7 | 0.541 | 0.2120 | 1.9 |
| 14 | 1.49 | 19.7 | 0.452 | 0.2467 | 1.2 |
| 15 | 1.58 | 19.7 | 0.512 | 0.2476 | 1.4 |
| 16 | 1.67 | 19.6 | 0.399 | 0.2725 | 0.9 |
| 17 | 1.74 | 19.6 | 0.416 | 0.2735 | 0.8 |
| 18 | 1.81 | 19.6 | 0.328 | 0.2869 | 0.5 |
| 19 | 1.88 | 19.6 | 0.356 | 0.3385 | 0.5 |
| 20 | 1.95 | 19.6 | 0.413 | 0.3262 | 0.8 |
| 21 | 2.04 | 19.6 | 0.419 | 0.3118 | 0.8 |
| 22 | 2.17 | 19.6 | 0.414 | 0.3672 | 0.7 |
| 23 | 2.29 | 19.5 | 0.333 | 0.4651 | 0.3 |
| 24 | 2.37 | 19.5 | 0.255 | 0.4523 | 0.2 |
| 25 | 2.44 | 19.5 | 0.290 | 0.3813 | 0.3 |
| 26 | 2.54 | 19.5 | 0.356 | 0.3767 | 0.4 |
| 27 | 2.60 | 19.5 | 0.323 | 0.3863 | 0.4 |
| 28 | 2.69 | 19.5 | 0.275 | 0.4776 | 0.2 |
| 29 | 2.77 | 19.4 | 0.350 | 0.4214 | 0.4 |
| 30 | 2.89 | 19.4 | 0.402 | 0.6022 | 0.3 |
| 31 | 3.01 | 19.4 | 0.329 | 0.5328 | 0.3 |
| 32 | 3.08 | 19.4 | 0.337 | 0.5914 | 0.3 |
| 33 | 3.24 | 19.3 | 0.340 | 0.7008 | 0.2 |
| 34 | 3.39 | 19.3 | 0.395 | 0.7032 | 0.3 |
| 35 | 3.49 | 19.3 | 0.378 | 0.5629 | 0.3 |
| 36 | 3.57 | 19.2 | 0.326 | 0.5658 | 0.2 |
| 37 | 3.65 | 19.2 | 0.298 | 0.6170 | 0.2 |
| 38 | 3.73 | 19.2 | 0.390 | 0.7443 | 0.3 |
| 39 | 3.93 | 19.1 | 0.556 | 0.8702 | 0.5 |
| 40 | 4.08 | 19.1 | 0.402 | 1.0213 | 0.2 |
| 41 | 4.24 | 19.0 | 0.297 | 0.7664 | 0.2 |
| 42 | 4.32 | 19.0 | 0.359 | 0.7017 | 0.3 |
| 43 | 4.40 | 19.0 | 0.353 | 0.6162 | 0.3 |
| 44 | 4.48 | 18.9 | 0.315 | 0.5662 | 0.2 |
| 45 | 4.56 | 18.9 | 0.336 | 0.5414 | 0.3 |
| 46 | 4.63 | 18.9 | 0.330 | 0.5771 | 0.3 |
| 47 | 4.69 | 18.9 | 0.287 | 0.5836 | 0.2 |
| 48 | 4.77 | 18.8 | 0.277 | 0.5582 | 0.2 |
| 49 | 4.86 | 18.8 | 0.364 | 0.5187 | 0.3 |
| 50 | 4.93 | 18.8 | 0.285 | 0.4658 | 0.2 |
| 51 | 5.00 | 18.7 | 0.304 | 0.5430 | 0.2 |
| 52 | 5.06 | 18.7 | 0.364 | 0.4993 | 0.3 |
| 53 | 5.14 | 18.7 | 0.320 | 0.4779 | 0.3 |
| 54 | 5.22 | 18.6 | 0.384 | 0.5436 | 0.4 |
| 55 | 5.31 | 18.6 | 0.359 | 0.5016 | 0.3 |
| 56 | 5.39 | 18.6 | 0.346 | 0.4848 | 0.3 |
| 57 | 5.48 | 18.5 | 0.390 | 0.5214 | 0.3 |
| 58 | 5.57 | 18.5 | 0.296 | 0.5462 | 0.2 |
| 59 | 5.65 | 18.5 | 0.264 | 0.4202 | 0.2 |
| 60 | 5.71 | 18.4 | 0.318 | 0.5125 | 0.2 |
| 61 | 5.84 | 18.4 | 0.268 | 0.6551 | 0.1 |
| 62 | 5.91 | 18.3 | 0.267 | 0.7170 | 0.1 |
| 63 | 5.97 | 18.3 | 0.313 | 0.7235 | 0.2 |
| 64 | 6.06 | 18.3 | 0.331 | 0.9411 | 0.2 |
| 65 | 6.19 | 18.2 | 0.589 | 0.7500 | 0.7 |
| 66 | 6.37 | 18.1 | 0.282 | 1.0006 | 0.1 |
| 67 | 6.49 | 18.1 | 0.377 | 0.8431 | 0.3 |
| 68 | 6.69 | 18.0 | 0.166 | 0.4011 | 0.1 |
| 69 | 6.84 | 17.9 | 0.212 | 0.4795 | 0.1 |
| 70 | 7.01 | 17.8 | 0.238 | 0.4796 | 0.2 |
| 71 | 7.13 | 17.7 | 0.277 | 0.4609 | 0.2 |
| 72 | 7.25 | 17.7 | 0.254 | 0.4218 | 0.2 |
| 73 | 9.34 | 16.5 | 0.163 | 0.3435 | 0.1 |
| 74 | 9.65 | 16.3 | 0.131 | 0.2858 | 0.1 |
| 75 | 9.74 | 16.2 | 0.149 | 0.2845 | 0.1 |
| 76 | 9.85 | 16.1 | 0.210 | 0.2197 | 0.2 |
| 77 | 10.25 | 15.9 | 0.086 | 0.5211 | 0.0 |
| 78 | 10.29 | 15.8 | 0.071 | 0.5283 | 0.0 |
| 79 | 10.47 | 15.7 | 0.114 | 0.2685 | 0.1 |
| 80 | 10.50 | 15.7 | 0.123 | 0.2555 | 0.1 |
| 81 | 10.64 | 15.6 | 0.181 | 0.2639 | 0.1 |
| 82 | 10.67 | 15.6 | 0.174 | 0.2749 | 0.1 |
| 83 | 10.91 | 15.4 | 0.066 | the rule fails | 0.0 |
| 84 | 10.94 | 15.4 | 0.074 | the rule fails | 0.0 |

The heat capacity comes to 1.56 MJ/(m³ K), and the last column to 0.0680 W/(m K). The mean mode moves at 0.35 km/s and has a width of 0.47 THz, against a mean spacing between branches of 10.97/84 = 0.13 THz. Weighted by the particle conductivity, the median speed is 0.84 km/s, the median lifetime 1.00 ps and the median mean free path 0.85 nm.

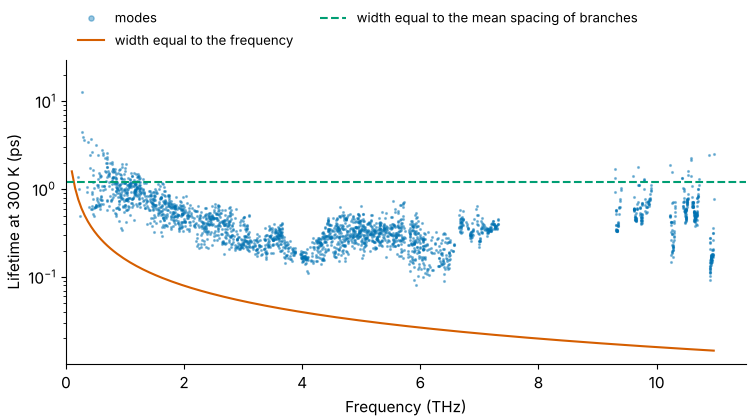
The lifetimes at 300 K of 2,500 modes of S7, picked at random from the mesh's distinct wave vectors. Modes below the dashed line overlap their neighbours, as do some above it where branches crowd. Below the solid line a mode would hardly oscillate, and 1 of those drawn lies there. The short lifetimes in flat branches from 10.9 THz up are probably artefacts of the rule for isotopes, which fails there.

#### The conductivity

Conductivities are in W/(m K). x, y and z are the Cartesian axes in which the conventional cell's unit vectors are a = (1.000, 0.000, 0.000), b = (−0.185, 0.983, 0.000), c = (−0.287, −0.321, 0.903).

| T (K) | xx | yy | zz | yz | xz | xy | Mean as particles | Mean between branches | Mean in total | Width ÷ frequency, capped at 100%, mean by heat capacity |
| --- | --- | --- | --- | --- | --- | --- | --- | --- | --- | --- |
| 50 | 0.488 | 0.445 | 0.477 | −0.098 | 0.043 | −0.007 | 0.384 | 0.086 | 0.470 | 2.7% |
| 100 | 0.389 | 0.330 | 0.361 | −0.059 | 0.030 | −0.003 | 0.196 | 0.164 | 0.360 | 5.1% |
| 150 | 0.363 | 0.305 | 0.333 | −0.048 | 0.026 | 0.000 | 0.133 | 0.200 | 0.333 | 7.2% |
| 200 | 0.348 | 0.295 | 0.320 | −0.042 | 0.024 | 0.002 | 0.101 | 0.220 | 0.321 | 9.3% |
| 300 | 0.333 | 0.287 | 0.308 | −0.038 | 0.020 | 0.004 | 0.068 | 0.241 | 0.309 | 13.4% |
| 400 | 0.323 | 0.286 | 0.304 | −0.035 | 0.018 | 0.004 | 0.051 | 0.253 | 0.304 | 17.7% |
| 500 | 0.317 | 0.286 | 0.303 | −0.034 | 0.016 | 0.005 | 0.041 | 0.260 | 0.302 | 21.9% |
| 600 | 0.312 | 0.286 | 0.303 | −0.033 | 0.014 | 0.005 | 0.035 | 0.266 | 0.300 | 26.1% |
| 750 | 0.305 | 0.287 | 0.305 | −0.032 | 0.013 | 0.005 | 0.028 | 0.271 | 0.299 | 32.3% |
| 900 | 0.300 | 0.287 | 0.307 | −0.031 | 0.012 | 0.004 | 0.023 | 0.275 | 0.298 | 38.4% |

At 300 K the principal values are 0.256, 0.322 and 0.350, and the terms between branches give 78% of the mean. From 300 to 600 K the mean goes as T to the power −0.04, where particles with a classical heat capacity would give −1. The value at 50 K hangs on few modes, and is the least sure.

With the heat capacity C, the mean conductivity gives the diffusivity κ/C, which sets how fast a change of temperature spreads, and the effusivity √(κC), which sets how much heat a surface takes up.

| T (K) | κ (W/(m K)) | C (MJ/(m³ K)) | Diffusivity (mm²/s) | Effusivity (W √s/(m² K)) |
| --- | --- | --- | --- | --- |
| 100 | 0.360 | 1.12 | 0.322 | 630 |
| 300 | 0.309 | 1.56 | 0.198 | 690 |
| 600 | 0.300 | 1.63 | 0.184 | 700 |

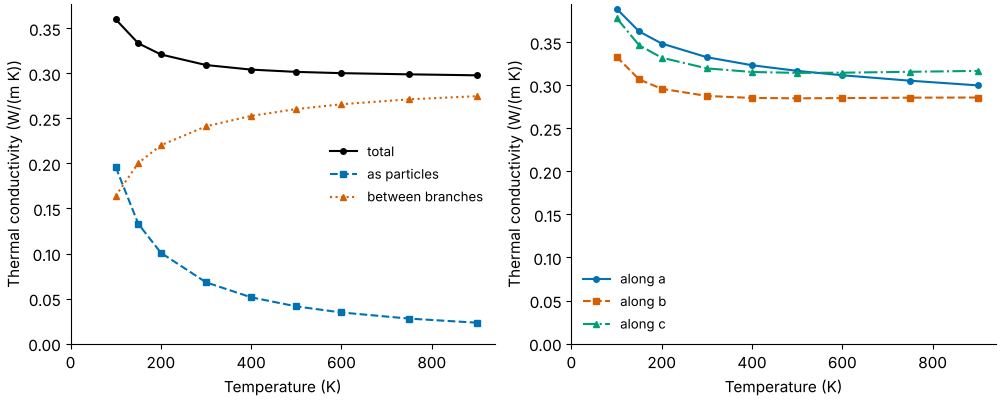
The lattice's thermal conductivity of S7, from the first run (on a mesh, with Lorentzian lines), as the mean over directions with its two parts (left), and in total along the conventional cell's axes (right).

#### Which phonons carry it

| Frequency (THz) | Particle conductivity at 300 K (mW/(m K)) |
| --- | --- |
| 0.00 to 0.55 | 23.1 |
| 0.55 to 1.10 | 18.1 |
| 1.10 to 1.65 | 8.4 |
| 1.65 to 2.19 | 4.5 |
| 2.19 to 2.74 | 2.1 |
| 2.74 to 3.29 | 1.4 |
| 3.29 to 3.84 | 1.5 |
| 3.84 to 4.39 | 1.0 |
| 4.39 to 4.94 | 1.8 |
| 4.94 to 5.48 | 2.1 |
| 5.48 to 6.03 | 1.3 |
| 6.03 to 6.58 | 1.2 |
| 6.58 to 7.13 | 0.4 |
| 7.13 to 7.68 | 0.3 |
| 7.68 to 8.23 | 0.0 |
| 8.23 to 8.77 | 0.0 |
| 8.77 to 9.32 | 0.0 |
| 9.32 to 9.87 | 0.4 |
| 9.87 to 10.42 | 0.1 |
| 10.42 to 10.97 | 0.4 |

| Mean free path up to (nm) | Share of the particle conductivity |
| --- | --- |
| 0.060 | 1.0% |
| 0.12 | 7.2% |
| 0.24 | 21.3% |
| 0.48 | 35.9% |
| 0.96 | 53.2% |
| 1.9 | 68.7% |
| 3.9 | 81.4% |
| 7.7 | 88.4% |
| 15 | 97.6% |

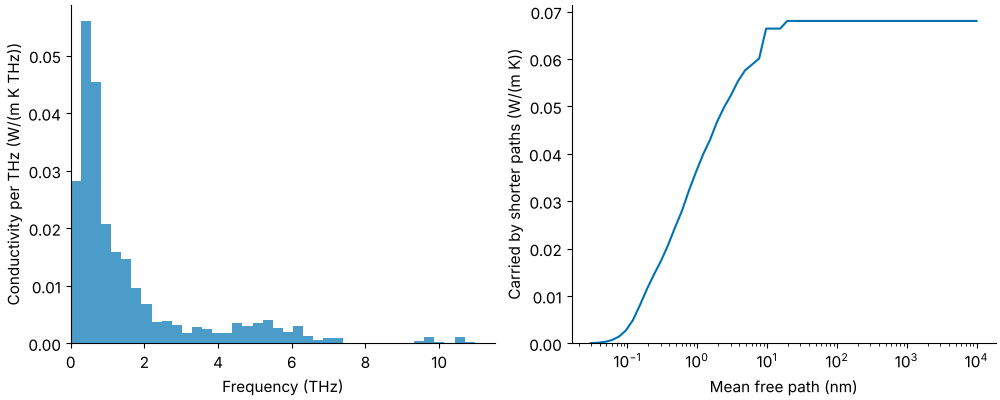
Which phonons of S7 carry the particle part of the conductivity at 300 K, by frequency (left) and accumulated over mean free path (right). Half of it comes from under 0.8 THz, and half from paths shorter than 0.85 nm.

Walls a distance L apart add a rate of about v/L to each mode. This is the mean conductivity with them, taking the terms between branches as unchanged, beside that of an isotopically pure crystal.

| T (K) | Large crystal | L = 10 nm | L = 30 nm | L = 100 nm | L = 1,000 nm | No isotopes |
| --- | --- | --- | --- | --- | --- | --- |
| 100 | 0.360 | 0.298 | 0.327 | 0.347 | 0.358 | 0.363 |
| 300 | 0.309 | 0.299 | 0.305 | 0.308 | 0.309 | 0.312 |
| 600 | 0.300 | 0.297 | 0.299 | 0.300 | 0.300 | 0.301 |

#### Convergence

At 300 K, as means over directions in W/(m K):

| Run | Wave vectors | Range of the constants (Å) | As particles | Between branches | Total |
| --- | --- | --- | --- | --- | --- |
| Main | 216 | 6.34 | 0.068 | 0.241 | 0.309 |
| Coarser mesh | 100 | 6.34 | 0.065 | 0.239 | 0.305 |
| Coarser mesh and shorter range | 100 | 5.20 | 0.055 | 0.241 | 0.296 |

The bar below also uses the test against r²SCAN+rVV10 that was made for the thermal expansion, in which the potential's harmonic forces were 1.01 times DFT's, and its anharmonic ones 1.00 times.

The runs' differences give an error bar on the mean at 300 K. Where the finer mesh gives more, what a mesh misses is taken to go as its spacing. The particle part goes as the harmonic constants to the power 3.5, over the square of the cubic ones, and the coherence roughly as the root of the harmonic ones. Scaling each set to match DFT's forces gives the last two rows.

| Source | Arithmetic | Change (W/(m K)) |
| --- | --- | --- |
| Mesh, carried on to an endless one | (0.309 − 0.305)/(∛(216/100) − 1) | 0.014 |
| Range of the constants | 0.296 − 0.305 | −0.009 |
| The potential against DFT, in the particle part | 0.068 × (1.00²/1.01^3.5 − 1) | −0.002 |
| The potential against DFT, in the coherence | 0.241 × (1/√1.01 − 1) | −0.001 |

The root of the sum of their squares is 0.017 W/(m K).

A finite mesh misses the longest sound waves, and relaxation times treat collisions that keep the crystal momentum as if they resisted the flow. Both tend to make the value too low, and leaving out four-phonon scattering and defects makes it too high.

### The polymorph's values

At 300 K the mean is 0.309 ± 0.017 W/(m K). That bar is the mean's alone, and covers the mesh and the range of the third-order constants, and the potential's difference from DFT. It doesn't cover the harmonic supercell's size, four-phonon scattering, the shift of frequencies with temperature or defects, which may matter more.

At 300 K S7 conducts 0.333, 0.288 and 0.320 W/(m K) along its conventional axes a, b and c. Half of its particle part comes from mean free paths under 0.85 nm, and grains of 30 nm would bring the mean down to 0.305 W/(m K).

The formula for the coherence counts beating within one layer, chain or molecular unit as flow, even where no force joins that unit to the next. So it can overstate the conductivity across weak bonds, and with it the mean, which the bar doesn't cover. In S7 the modes' widths at 300 K average 13% of their frequencies, counting none as over 100%, and modes wider than their frequency hold 0.1% of the heat capacity. The theory takes the widths to be small, so the value is far rougher than its bar. With the force constants interpolated between the supercell's own wave vectors, S7 has imaginary modes down to 0.34i THz, which are left out of any sum that meets them. At q = (−1/12, −1/6, −1/6) in the conventional cell's reciprocal axes, interpolation gives 0.34i THz, and a supercell that holds that wave vector gives 0.38 THz. So that mode is an artefact of the interpolation. False softness tends to overstate the atoms' thermal motion, and makes other values that hang on the lowest modes less sure. In S7 56% of the rms force at 600 K isn't harmonic, so its values at that temperature and above are rough. For Pb in S7 60% of the rms force isn't harmonic at 300 K, so that element's motion is rough from there. No separate long-range electric term is added to the phonons, so the splitting of longitudinal from transverse optical modes is missing at Γ and rough near it. The values are for a perfect crystal, and assume that the phase survives at each temperature.

The terms between branches here have Lorentzian lines, which overstate the pairs of modes that lie far apart in frequency. A rough test took the modes as damped oscillators instead, with 16 wave vectors, a small supercell and the widths found before. At 300 K it lowers the mean conductivity of S7 by 8%, or 9% in the worst direction. So the values with Lorentzians are probably too high by about that much, which their bars don't cover.

Further known sources of error: the Lorentzian lines, which overstate the terms between branches.

## Inelastic neutron scattering of polymorph S7

The phonons here are calculated in the learned interatomic potential that was used for the structure search.

A neutron that creates a phonon loses that phonon's energy, so the scattering at each momentum transfer Q maps the spectrum. For one mode of angular frequency ω and eigenvector e, the strength is |Σ b·exp(−Q·U·Q/2)·(Q·e)/√m|²·(n + 1)·ħ/(2ω). Σ runs over the primitive cell's N atoms, b is the natural element's coherent scattering length in pymatgen's table, U the atom's mean square displacement, m its mass and n the mode's occupation. The dynamical matrix is taken at Q with the atoms' positions in its phases, so e already holds the phase factor through which the atoms interfere. S(Q, E) is the sum of the strengths in an energy bin, averaged over the directions of Q, and divided by N and by the bin's width. Modes under 0.1 THz are left out.

### Polymorph S7

The phonons are the learned potential's, from a supercell of 224 atoms. In each of 40 shells of Q, 0.25 1/Å thick, 100 vectors were drawn at random. The table gives S(Q, E) in thousandths of fm² per meV and atom, averaged over ranges of Q in 1/Å. Empty rows are skipped. Below the optical modes the scattering comes from few of the vectors, and is the least sure. Warming fills the low modes, but its thermal factor also weakens every one-phonon line, so the warm spectrum can lie under the cold one at high energies.

| Energy (meV) | 20 K, Q 0 to 2 | 20 K, Q 2 to 4 | 20 K, Q 4 to 6 | 20 K, Q 6 to 8 | 20 K, Q 8 to 10 | 300 K, Q 2 to 10 |
| --- | --- | --- | --- | --- | --- | --- |
| 0.0 to 1.2 | 4.1 | 75.1 | 194.9 | 263.6 | 498.9 | 1027.3 |
| 1.2 to 2.4 | 12.1 | 170.9 | 541.3 | 806.3 | 1182.5 | 1869.3 |
| 2.4 to 3.5 | 12.7 | 165.5 | 425.2 | 705.3 | 1078.2 | 1386.3 |
| 3.5 to 4.7 | 14.3 | 182.9 | 449.9 | 797.5 | 1163.9 | 1251.5 |
| 4.7 to 5.9 | 9.8 | 124.6 | 301.3 | 521.1 | 745.8 | 735.0 |
| 5.9 to 7.1 | 11.0 | 117.1 | 281.4 | 480.5 | 749.3 | 631.4 |
| 7.1 to 8.3 | 12.8 | 122.0 | 291.9 | 511.8 | 786.1 | 591.2 |
| 8.3 to 9.4 | 7.5 | 70.1 | 178.7 | 291.1 | 415.1 | 304.9 |
| 9.4 to 10.6 | 11.5 | 103.1 | 286.1 | 462.9 | 697.9 | 430.4 |
| 10.6 to 11.8 | 14.6 | 116.6 | 286.7 | 510.1 | 680.2 | 390.7 |
| 11.8 to 13.0 | 11.5 | 96.3 | 241.8 | 421.8 | 571.2 | 313.1 |
| 13.0 to 14.2 | 6.8 | 58.0 | 162.9 | 271.9 | 406.7 | 205.1 |
| 14.2 to 15.3 | 13.1 | 105.0 | 262.0 | 456.0 | 652.6 | 324.0 |
| 15.3 to 16.5 | 5.8 | 36.6 | 107.9 | 172.6 | 232.1 | 114.2 |
| 16.5 to 17.7 | 8.6 | 65.9 | 162.6 | 274.7 | 410.6 | 176.9 |
| 17.7 to 18.9 | 13.4 | 96.8 | 227.9 | 396.5 | 640.0 | 248.8 |
| 18.9 to 20.1 | 15.3 | 95.2 | 246.7 | 415.7 | 605.6 | 242.0 |
| 20.1 to 21.2 | 14.2 | 84.6 | 217.7 | 398.6 | 601.7 | 226.6 |
| 21.2 to 22.4 | 11.6 | 75.9 | 189.5 | 352.9 | 475.7 | 189.6 |
| 22.4 to 23.6 | 12.4 | 74.3 | 182.8 | 326.3 | 456.8 | 176.2 |
| 23.6 to 24.8 | 10.5 | 64.5 | 153.2 | 275.8 | 432.4 | 145.3 |
| 24.8 to 25.9 | 6.9 | 37.6 | 96.9 | 174.9 | 263.9 | 82.7 |
| 25.9 to 27.1 | 6.5 | 34.5 | 80.9 | 162.1 | 224.7 | 70.5 |
| 27.1 to 28.3 | 5.1 | 27.2 | 67.0 | 123.3 | 172.6 | 62.4 |
| 28.3 to 29.5 | 5.4 | 32.6 | 79.5 | 145.3 | 200.5 | 70.0 |
| 29.5 to 30.7 | 4.5 | 22.0 | 56.3 | 104.9 | 149.8 | 50.3 |
| 37.7 to 38.9 | 1.3 | 10.5 | 27.1 | 49.7 | 78.3 | 23.1 |
| 38.9 to 40.1 | 1.8 | 10.4 | 30.5 | 54.5 | 73.0 | 23.7 |
| 40.1 to 41.3 | 3.4 | 23.0 | 57.8 | 105.8 | 145.6 | 46.9 |
| 41.3 to 42.5 | 1.5 | 10.4 | 24.9 | 52.3 | 75.5 | 23.1 |
| 42.5 to 43.6 | 5.2 | 26.6 | 78.3 | 144.3 | 197.8 | 63.3 |
| 43.6 to 44.8 | 3.3 | 17.5 | 51.6 | 86.8 | 132.2 | 40.1 |
| 44.8 to 46.0 | 4.3 | 19.3 | 51.2 | 92.8 | 137.3 | 42.7 |

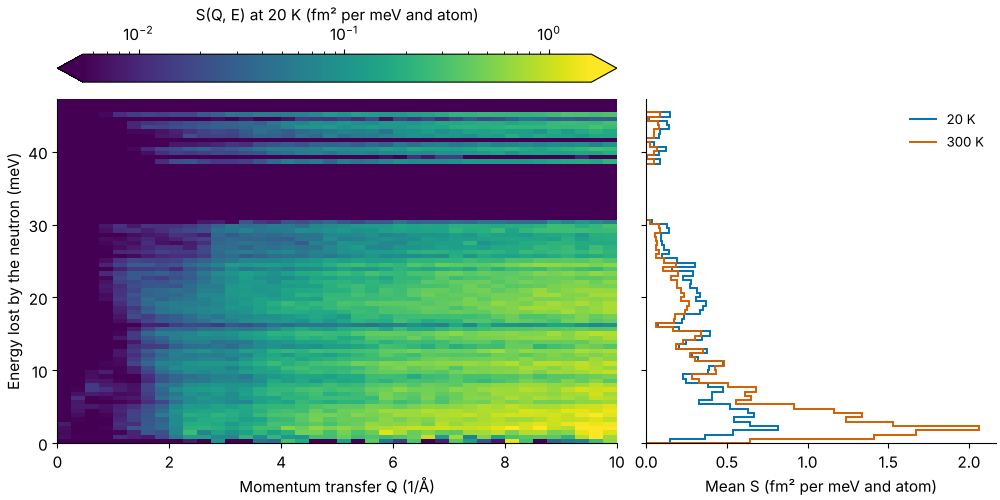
The coherent one-phonon scattering by a powder of S7 at 20 K (left, on a logarithmic scale), and its mean over Q from 2 to 10 1/Å at two temperatures (right). The speckle comes from sampling 100 vectors in each shell of Q.

These are the peaks of the mean spectrum at 20 K. A peak is a bin, 0.59 meV wide, that stands over three combined standard errors above the dip between it and any higher one. The search starts after the first bin that lies wholly above 0.1 THz, and at most the ten highest are listed.

| Energy (meV) | THz | S (fm² per meV and atom) | Standard error of S over ten batches of directions |
| --- | --- | --- | --- |
| 2.1 | 0.50 | 0.8141 | ±0.0340 |
| 3.8 | 0.93 | 0.6685 | ±0.0097 |
| 7.4 | 1.78 | 0.4734 | ±0.0090 |
| 10.9 | 2.64 | 0.4773 | ±0.0100 |
| 12.7 | 3.07 | 0.3797 | ±0.0085 |
| 15.0 | 3.64 | 0.3929 | ±0.0055 |
| 19.2 | 4.63 | 0.3708 | ±0.0102 |
| 23.3 | 5.63 | 0.2902 | ±0.0069 |
| 24.5 | 5.92 | 0.3011 | ±0.0045 |
| 45.1 | 10.91 | 0.1503 | ±0.0021 |

### Limits

As a test, six supercells were drawn from the harmonic phonons' own distribution of displacements, with zero-point motion. This is the rms force that the harmonic constants miss in them, as a share of the whole, at the first of 100, 300 and 600 K where it passes 40%. A large share need not shift an element's mean frequency much.

| T (K) | All atoms of S7 | Cl | Pt | Pb |
| --- | --- | --- | --- | --- |
| 300 | 38% | 37% | 19% | 60% |
| 600 | 56% | 54% | 26% | 74% |

The bars cover the sampling alone. Incoherent scattering, absorption, scattering by several phonons and the modes' widths are left out, as is which Q and E an instrument can reach. With the force constants interpolated between the supercell's own wave vectors, S7 has imaginary modes down to 0.34i THz, which are left out of any sum that meets them. At q = (−1/12, −1/6, −1/6) in the conventional cell's reciprocal axes, interpolation gives 0.34i THz, and a supercell that holds that wave vector gives 0.38 THz. So that mode is an artefact of the interpolation. False softness tends to overstate the atoms' thermal motion, and makes other values that hang on the lowest modes less sure. In S7 56% of the rms force at 600 K isn't harmonic, so its values at that temperature and above are rough. For Pb in S7 60% of the rms force isn't harmonic at 300 K, so that element's motion is rough from there. No separate long-range electric term is added to the phonons, so the splitting of longitudinal from transverse optical modes is missing at Γ and rough near it.

## Local structure and the atoms' vibrations of polymorph S7

The phonons here are calculated in the learned interatomic potential that was used for the structure search.

Total scattering and X-ray absorption fine structure see distances between atoms, blurred by vibration. Neighbours tend to move together, so the blur is less than their separate motions would give. For two atoms joined by the unit vector d, the mean square relative displacement is σ² = d·U₁·d + d·U₂·d − 2⟨(d·u₁)(d·u₂)⟩, where U is an atom's own mean square displacement and the last term is summed over all the phonons with their phases.

### Polymorph S7

The phonons are the learned potential's, from a supercell of 224 atoms and a mesh of 8×8×8 wave vectors. Distances are those of its static structure, with no thermal expansion.

#### Near contacts

Each row is a set of contacts that symmetry makes equal, in the first shell of its two elements. Two elements are listed if their shortest distance is within 1.25 times the larger of their nearest-neighbour distances. A shell ends at the widest gap in their distances that begins within 1.35 times the shortest. σ² is in Å². The last column is the share of the two atoms' separate motion at 300 K that their moving together removes.

| Pair | Length (Å) | In the primitive cell | σ² at 20 K | σ² at 100 K | σ² at 200 K | σ² at 300 K | σ² at 450 K | σ² at 600 K | Correlation |
| --- | --- | --- | --- | --- | --- | --- | --- | --- | --- |
| Pt–Cl | 2.293 | 2 | 0.0016 | 0.0016 | 0.0019 | 0.0024 | 0.0032 | 0.0041 | 91% |
| Pt–Cl | 2.299 | 2 | 0.0016 | 0.0017 | 0.0020 | 0.0024 | 0.0033 | 0.0042 | 92% |
| Pt–Cl | 2.307 | 2 | 0.0016 | 0.0017 | 0.0020 | 0.0025 | 0.0034 | 0.0043 | 91% |
| Pt–Cl | 2.314 | 2 | 0.0017 | 0.0017 | 0.0020 | 0.0025 | 0.0034 | 0.0044 | 90% |
| Pt–Cl | 2.333 | 2 | 0.0018 | 0.0018 | 0.0022 | 0.0029 | 0.0039 | 0.0051 | 89% |
| Pt–Cl | 2.339 | 2 | 0.0018 | 0.0019 | 0.0023 | 0.0030 | 0.0041 | 0.0053 | 90% |
| Pb–Cl | 2.663 | 2 | 0.0027 | 0.0035 | 0.0053 | 0.0074 | 0.0108 | 0.0142 | 79% |
| Pb–Cl | 2.714 | 2 | 0.0039 | 0.0077 | 0.0136 | 0.0199 | 0.0294 | 0.0391 | 83% |
| Pb–Cl | 2.727 | 2 | 0.0029 | 0.0036 | 0.0055 | 0.0077 | 0.0111 | 0.0147 | 84% |
| Pb–Cl | 2.793 | 2 | 0.0039 | 0.0066 | 0.0115 | 0.0166 | 0.0246 | 0.0326 | 61% |
| Pb–Cl | 2.812 | 2 | 0.0042 | 0.0075 | 0.0133 | 0.0194 | 0.0287 | 0.0381 | 63% |
| Pb–Cl | 2.862 | 2 | 0.0043 | 0.0072 | 0.0126 | 0.0183 | 0.0271 | 0.0359 | 58% |
| Pb–Cl | 2.909 | 2 | 0.0058 | 0.0139 | 0.0259 | 0.0383 | 0.0570 | 0.0759 | 29% |
| Pb–Cl | 2.944 | 2 | 0.0055 | 0.0121 | 0.0224 | 0.0330 | 0.0492 | 0.0654 | 40% |
| Pb–Cl | 2.977 | 2 | 0.0056 | 0.0118 | 0.0218 | 0.0321 | 0.0478 | 0.0636 | 41% |
| Pb–Cl | 2.978 | 2 | 0.0060 | 0.0132 | 0.0245 | 0.0361 | 0.0538 | 0.0716 | 36% |
| Pb–Cl | 2.991 | 2 | 0.0052 | 0.0121 | 0.0225 | 0.0333 | 0.0496 | 0.0659 | 45% |
| Pb–Cl | 3.080 | 2 | 0.0057 | 0.0125 | 0.0232 | 0.0342 | 0.0509 | 0.0677 | 25% |
| Pb–Cl | 3.107 | 2 | 0.0062 | 0.0144 | 0.0269 | 0.0398 | 0.0593 | 0.0789 | 44% |
| Pb–Cl | 3.133 | 2 | 0.0052 | 0.0105 | 0.0192 | 0.0282 | 0.0420 | 0.0558 | 42% |
| Pb–Cl | 3.145 | 2 | 0.0064 | 0.0167 | 0.0316 | 0.0468 | 0.0698 | 0.0929 | 26% |
| Pb–Cl | 3.168 | 2 | 0.0072 | 0.0184 | 0.0350 | 0.0520 | 0.0776 | 0.1033 | 14% |
| Pb–Cl | 3.195 | 2 | 0.0046 | 0.0081 | 0.0144 | 0.0210 | 0.0311 | 0.0413 | 55% |
| Pb–Cl | 3.202 | 2 | 0.0052 | 0.0112 | 0.0205 | 0.0303 | 0.0450 | 0.0599 | 36% |
| Pb–Cl | 3.228 | 2 | 0.0057 | 0.0129 | 0.0240 | 0.0355 | 0.0529 | 0.0703 | 30% |
| Pb–Cl | 3.250 | 2 | 0.0052 | 0.0115 | 0.0213 | 0.0314 | 0.0467 | 0.0621 | 38% |
| Pb–Cl | 3.250 | 2 | 0.0082 | 0.0242 | 0.0467 | 0.0695 | 0.1038 | 0.1382 | 25% |
| Pb–Cl | 3.325 | 2 | 0.0048 | 0.0099 | 0.0180 | 0.0265 | 0.0394 | 0.0524 | 32% |
| Pb–Cl | 3.369 | 2 | 0.0059 | 0.0131 | 0.0243 | 0.0358 | 0.0534 | 0.0710 | 27% |
| Pb–Cl | 3.417 | 2 | 0.0076 | 0.0209 | 0.0401 | 0.0596 | 0.0890 | 0.1185 | 4% |
| Pb–Cl | 3.438 | 2 | 0.0107 | 0.0324 | 0.0628 | 0.0937 | 0.1401 | 0.1867 | −3% |

Where a shell is narrow, a measurement sees its thermal σ² and the static variance of its lengths added together. By kind, and split at any gap of over 0.2 Å, these are:

| Pair | Contacts in the primitive cell | Mean length (Å) | Static variance (Å²) | Thermal σ² at 20 K (Å²) | At 300 K | Range of lengths (Å) | Range of σ² at 300 K |
| --- | --- | --- | --- | --- | --- | --- | --- |
| Pt–Cl | 12 | 2.314 | 0.0003 | 0.0017 | 0.0026 | 2.293 to 2.339 | 0.0024 to 0.0030 |
| Pb–Cl | 50 | 3.067 | 0.0486 | 0.0055 | 0.0346 | 2.663 to 3.438 | 0.0074 to 0.0937 |

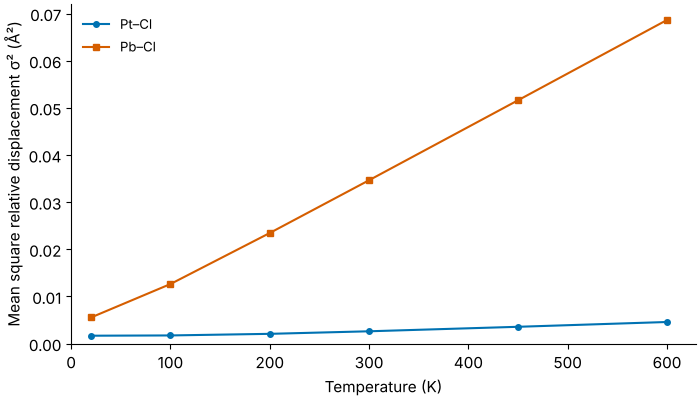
The mean σ² of each kind of near contact in S7. A stiff bond has a small value that rises slowly.

#### Pair distribution

Every pair within 13.5 Å adds a Gaussian of variance σ² at its distance. With ρᵢⱼ(r) the pairs of two elements per Å and per atom, each counted from both of its atoms, ρ the atoms per Å³ and w an element's weight, G(r) = Σ wᵢ·wⱼ·ρᵢⱼ(r)/(⟨w⟩²·r) − 4πr·ρ. Here ρ = 1/24.961. For X-rays w is taken as the atomic number, and for neutrons it is the natural element's scattering length in pymatgen's table. At 300 K, in 1/Å²:

| r (Å) | X-rays | neutrons |
| --- | --- | --- |
| 1.20 | −0.60 | −0.60 |
| 1.30 | −0.65 | −0.65 |
| 1.40 | −0.70 | −0.70 |
| 1.50 | −0.76 | −0.76 |
| 1.60 | −0.81 | −0.81 |
| 1.70 | −0.86 | −0.86 |
| 1.80 | −0.91 | −0.91 |
| 1.90 | −0.96 | −0.96 |
| 2.00 | −1.01 | −1.01 |
| 2.10 | −1.06 | −1.06 |
| 2.20 | −0.80 | −0.82 |
| 2.30 | 1.73 | 1.58 |
| 2.40 | −0.39 | −0.44 |
| 2.50 | −1.05 | −1.08 |
| 2.60 | −0.59 | −0.67 |
| 2.70 | −0.01 | −0.17 |
| 2.80 | 0.11 | −0.06 |
| 2.90 | 0.08 | −0.06 |
| 3.00 | 0.14 | 0.19 |
| 3.10 | 0.31 | 0.98 |
| 3.20 | 0.48 | 2.17 |
| 3.30 | 0.36 | 2.73 |
| 3.40 | −0.09 | 2.12 |
| 3.50 | −0.50 | 1.22 |
| 3.60 | −0.70 | 0.53 |
| 3.70 | −0.74 | −0.02 |
| 3.80 | −0.70 | −0.39 |
| 3.90 | −0.55 | −0.58 |
| 4.00 | −0.23 | −0.63 |
| 4.10 | 0.05 | −0.62 |
| 4.20 | 0.11 | −0.69 |
| 4.30 | −0.03 | −0.87 |
| 4.40 | −0.15 | −1.03 |
| 4.50 | −0.04 | −0.94 |
| 4.60 | 0.38 | −0.39 |
| 4.70 | 0.65 | −0.49 |
| 4.80 | 0.73 | −0.70 |
| 4.90 | 0.71 | −0.67 |
| 5.00 | 0.60 | −0.62 |
| 5.10 | 0.44 | −0.54 |
| 5.20 | 0.26 | −0.40 |
| 5.30 | 0.06 | −0.20 |
| 5.40 | −0.13 | 0.07 |
| 5.50 | −0.21 | 0.45 |
| 5.60 | −0.15 | 0.83 |
| 5.70 | 0.02 | 1.07 |
| 5.80 | 0.25 | 1.16 |
| 5.90 | 0.38 | 1.12 |
| 6.00 | 0.27 | 0.96 |
| 6.10 | 0.05 | 0.71 |
| 6.20 | −0.20 | 0.44 |
| 6.30 | −0.45 | 0.21 |
| 6.40 | −0.59 | 0.06 |
| 6.50 | −0.62 | −0.09 |
| 6.60 | −0.57 | −0.27 |
| 6.70 | −0.45 | −0.40 |
| 6.80 | −0.31 | −0.45 |
| 6.90 | −0.22 | −0.42 |
| 7.00 | −0.16 | −0.37 |
| 7.10 | −0.02 | −0.29 |
| 7.20 | 0.34 | −0.13 |
| 7.30 | 0.83 | 0.07 |
| 7.40 | 1.20 | 0.20 |
| 7.50 | 1.21 | 0.16 |
| 7.60 | 0.88 | −0.03 |
| 7.70 | 0.40 | −0.26 |
| 7.80 | 0.01 | −0.40 |
| 7.90 | −0.24 | −0.44 |
| 8.00 | −0.41 | −0.45 |

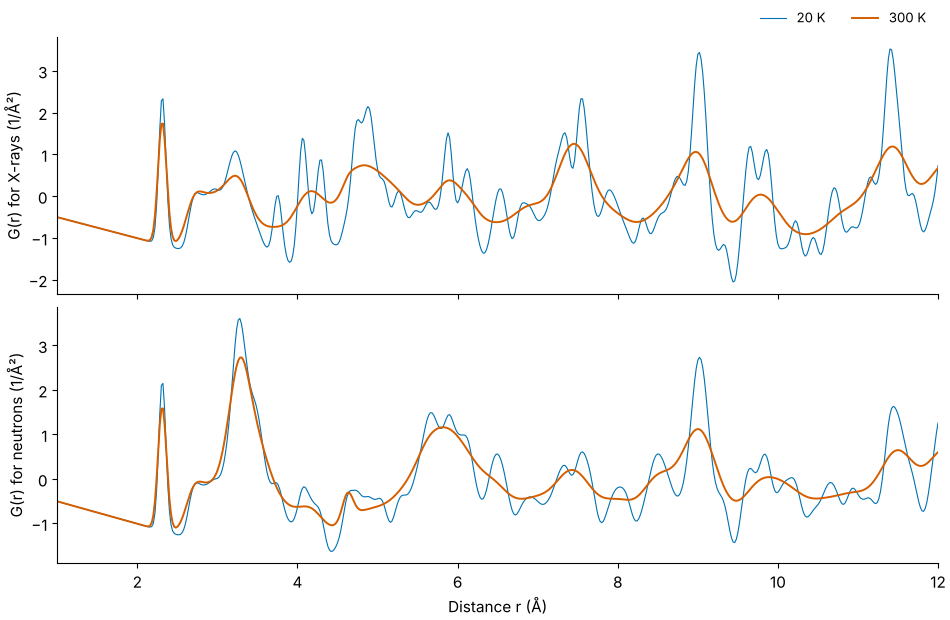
The reduced pair distribution function of S7 at 20 and 300 K, weighted for X-rays and for neutrons. The peaks' widths come from harmonic vibration alone, with no instrument's blur.

#### Kinetic energies and isotopes

An atom's kinetic energy K is half of its share of every mode's energy, and its mean force constant is its mass times its mean square angular frequency. K exceeds the classical 3kT/2 by an amount that, when hot, goes as the force constant over the mass, so among one element's sites the stiffest draws the heavy isotopes most. Modes too soft to count elsewhere are given their classical energy here. For a nominal isotope one unit heavier than the element's mean mass m, whether or not it has one, ln β = (K/kT − 3/2)/(m + 1), to first order in the mass. For the first site below at 300 K that is (42.147/25.852 − 1.5)/(35.45 + 1) = 3.58×10⁻³. Between two phases at equilibrium the difference of their 1000 ln β is the vibrational part of the fractionation, per thousand. In the heaviest elements the nucleus's size matters more.

| Element | Atoms | Nearest neighbour (Å) | K at 20 K (meV) | K at 300 K | K at 600 K | Force constant (N/m) | 1000 ln β at 300 K | At 600 K |
| --- | --- | --- | --- | --- | --- | --- | --- | --- |
| Cl | 2 | 2.333 | 18.080 | 42.147 | 79.278 | 98 | 3.58 | 0.91 |
| Cl | 2 | 2.314 | 20.326 | 42.878 | 79.657 | 119 | 4.35 | 1.11 |
| Cl | 2 | 2.812 | 12.895 | 40.347 | 78.347 | 45 | 1.66 | 0.42 |
| Cl | 2 | 2.714 | 14.428 | 40.717 | 78.535 | 55 | 2.06 | 0.52 |
| Cl | 2 | 2.663 | 14.665 | 40.830 | 78.594 | 59 | 2.18 | 0.55 |
| Cl | 2 | 2.793 | 12.979 | 40.441 | 78.395 | 47 | 1.76 | 0.45 |
| Cl | 2 | 2.339 | 17.728 | 41.996 | 79.199 | 93 | 3.41 | 0.87 |
| Cl | 2 | 2.293 | 19.905 | 42.850 | 79.648 | 119 | 4.32 | 1.11 |
| Cl | 2 | 2.307 | 18.532 | 42.382 | 79.404 | 105 | 3.82 | 0.98 |
| Cl | 2 | 2.299 | 19.283 | 42.624 | 79.529 | 112 | 4.08 | 1.05 |
| Pt | 2 | 2.293 | 15.094 | 41.713 | 79.064 | 471 | 0.58 | 0.15 |
| Pb | 2 | 2.663 | 6.042 | 39.180 | 77.758 | 67 | 0.07 | 0.02 |
| Pb | 2 | 2.714 | 5.311 | 39.108 | 77.722 | 55 | 0.06 | 0.02 |
| Pb | 2 | 2.793 | 5.542 | 39.095 | 77.715 | 52 | 0.06 | 0.01 |

### Limits

As a test, six supercells were drawn from the harmonic phonons' own distribution of displacements, with zero-point motion. This is the rms force that the harmonic constants miss in them, as a share of the whole, at the first of 100, 300 and 600 K where it passes 40%. A large share need not shift an element's mean frequency much.

| T (K) | All atoms of S7 | Cl | Pt | Pb |
| --- | --- | --- | --- | --- |
| 300 | 38% | 37% | 19% | 60% |
| 600 | 56% | 54% | 26% | 74% |

The motion is harmonic, so the peaks are symmetric. These values have no error bar of their own. With the force constants interpolated between the supercell's own wave vectors, S7 has imaginary modes down to 0.34i THz, which are left out of any sum that meets them. At q = (−1/12, −1/6, −1/6) in the conventional cell's reciprocal axes, interpolation gives 0.34i THz, and a supercell that holds that wave vector gives 0.38 THz. So that mode is an artefact of the interpolation. False softness tends to overstate the atoms' thermal motion, and makes other values that hang on the lowest modes less sure. In S7 56% of the rms force at 600 K isn't harmonic, so its values at that temperature and above are rough. For Pb in S7 60% of the rms force isn't harmonic at 300 K, so that element's motion is rough from there. No separate long-range electric term is added to the phonons, so the splitting of longitudinal from transverse optical modes is missing at Γ and rough near it.

## Optical properties of PtPb3Cl10 in polymorph S7

It is one ordered structure, in space group P-1.

#### Set-up

The cell has 28 atoms, and these vectors in Å, which fix the axes x, y and z and all fractional coordinates: a₁ = (9.0391, -0.0147, -0.0087); a₂ = (-1.7004, 8.9470, 0.0125); a₃ = (-2.7864, -3.1003, 8.7377). The ground state is that of r²SCAN+rVV10 in VASP, at 600 eV on a 3×3×3 mesh, with 272 valence electrons.

```
       N       E                     dE             d eps       ncg     rms          rms(c)
DAV:   1    -0.582751515503E+03   -0.58275E+03   -0.48669E+00  4977   0.124E+01    0.693E+00
DAV:   2    -0.582756782451E+03   -0.52669E-02   -0.44480E-01  7713   0.389E+00    0.231E+00
DAV:   3    -0.582762496290E+03   -0.57138E-02   -0.47506E-02  7020   0.104E+00    0.145E+00
DAV:   4    -0.582763623344E+03   -0.11271E-02   -0.56778E-03  6606   0.340E-01    0.684E-01
DAV:   5    -0.582764083648E+03   -0.46030E-03   -0.15535E-03  6516   0.200E-01    0.228E-01
DAV:   6    -0.582764095337E+03   -0.11689E-04   -0.35767E-04  6651   0.100E-01    0.147E-01
DAV:   7    -0.582764102953E+03   -0.76163E-05   -0.40426E-05  4230   0.207E-02
   1 F= -.58276410E+03 E0= -.58276410E+03  d E =-.435354E-72
```

Its density was then held while many empty bands were found on other meshes. ε₂ is the sum of the squared dipoles of all the vertical transitions at each energy, integrated by tetrahedra, and ε₁ follows from it by the Kramers–Kronig relation. This treats electrons and holes as independent, so it has no excitons, no local fields and no transitions that need a phonon. These are the optical run's main settings.

```
ENCUT = 600
NBANDS = 340
ISMEAR = -5
SIGMA = 0.03
METAGGA = R2SCAN
LUSE_VDW = True
BPARAM = 11.95
CPARAM = 0.0093
ICHARG = 11
LOPTICS = True
OMEGAMAX = 120
NEDOS = 12001
CSHIFT = 1e-06
```

#### Convergence

On the 3×2×2 mesh VASP's real part begins with the static tensor:

```
  frequency dependent      REAL DIELECTRIC FUNCTION (independent particle, no local field effects) density-density
     E(ev)        X           Y           Z          XY          YZ          ZX
    0.000000    5.252169    5.353383    5.375486   -0.014836   -0.023662   -0.054233
```

On the 4×3×3 mesh VASP's real part begins with the static tensor:

```
  frequency dependent      REAL DIELECTRIC FUNCTION (independent particle, no local field effects) density-density
     E(ev)        X           Y           Z          XY          YZ          ZX
    0.000000    5.266446    5.355148    5.384486   -0.015449   -0.020627   -0.053283
```

| Mesh | Distinct points | Bands | Complete to (eV) | Least direct gap (eV) | ε₁(0) along x | Along y | Along z | Mean |
| --- | --- | --- | --- | --- | --- | --- | --- | --- |
| 3×2×2 | 8 | 340 | 23.78 | 2.087 | 5.252 | 5.353 | 5.375 | 5.327 |
| 4×3×3 | 19 | 360 | 24.94 | 2.067 | 5.266 | 5.355 | 5.385 | 5.335 |

A run is complete up to its top band's lowest level, measured from the valence top. VASP rounds the number of bands up to suit its processors, so two meshes can have unlike numbers. The finer mesh is the one used from here on. As a check, the static limit was also summed directly from the dipoles at the mesh's points, as ε = 1 + (8π e²/V) Σ w r²/ΔE, where r² is the squared dipole as a mean over x, y and z, with e² = 14.400 eV Å, V = 706.52 Å³ and w each point's weight with its spins. That gives 5.333, against 5.335 from VASP. Up to 21 eV, where both runs are complete, this sum is 5.239 on the coarser mesh and 5.232 on the finer. The table shows how this sum and the oscillator strengths build up with the transitions' energy.

| Up to (eV) | ε₁(0) so far | Electrons' worth of strength |
| --- | --- | --- |
| 3 | 1.280 | 1.00 |
| 4 | 1.742 | 3.87 |
| 5 | 2.139 | 8.16 |
| 6 | 3.168 | 24.41 |
| 7 | 3.762 | 37.03 |
| 8 | 3.958 | 42.56 |
| 9 | 4.040 | 45.58 |
| 10 | 4.140 | 50.25 |
| 12 | 4.604 | 79.21 |
| 14 | 4.893 | 103.87 |
| 16 | 5.057 | 122.48 |
| 18 | 5.152 | 136.40 |
| 20 | 5.204 | 146.09 |
| 22 | 5.258 | 158.30 |
| 24 | 5.279 | 163.74 |
| 26 | 5.291 | 167.54 |
| 28 | 5.298 | 170.32 |
| 30 | 5.302 | 172.16 |
| all | 5.333 | 195.35 |

A complete set of bands would give about the cell's 272 electrons, so 77 are missing, all in transitions above 24.94 eV. One electron's strength at the energy ΔE adds (4π e² ħ²/mV)/ΔE² = 1.95 eV²/ΔE² to the static permittivity. So the permittivity here is too low, by at most 77 × 1.95/24.94² = 0.24, and by less as far as those transitions lie higher.

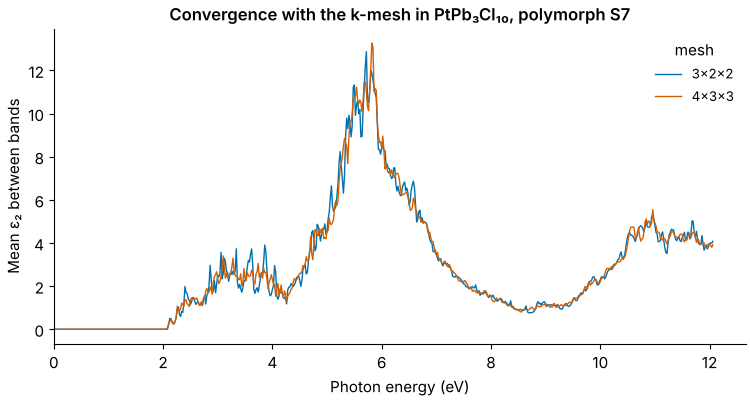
The mean ε₂ of transitions between bands on each k-mesh, as calculated, with no shift and no further smoothing.

#### The gap

The band edges were sought on the finer mesh and in a further run at the held density, at Γ and at the band edges' own points. These are VASP's levels in eV round the gap, where the edges and the least direct gap lie.

```
 k-point     2 :       0.0000    0.0000    0.0000
  band No.  band energies     occupation
    135       1.2409      2.00000
    136       1.3309      2.00000
    137       3.4490      0.00000
    138       3.5834      0.00000
 k-point     3 :       0.0000    0.5000   -0.5000
  band No.  band energies     occupation
    135       1.2369      2.00000
    136       1.2756      2.00000
    137       3.3699      0.00000
    138       3.5405      0.00000
 k-point     1 :      -0.2500   -0.3333    0.3333
  band No.  band energies     occupation
    135       1.2891      2.00000
    136       1.3156      2.00000
    137       3.3821      0.00000
    138       3.5572      0.00000
```

So r²SCAN+rVV10 has the valence top at Γ and the conduction bottom at (0, 0.5, -0.5), and its gap is 3.3699 − 1.3309 = 2.039 eV. The least direct gap is 2.067 eV, at (-0.25, -0.333, 0.333).

A semilocal functional tends to make gaps too narrow, so the levels were calculated again in the hybrid HSE06. A gap needs fewer k-points than a spectrum does. It was run at 500 eV on a 2×2×2 mesh, with the band edges' own points added at no weight where the mesh lacks them. r²SCAN was run first with the same settings and no rVV10, to give the starting orbitals and a gap to compare with.

```
 k-point     1 :       0.0000    0.0000    0.0000
  band No.  band energies     occupation
    135       1.2505      2.00000
    136       1.3390      2.00000
    137       3.4666      0.00000
    138       3.6008      0.00000
 k-point     7 :       0.0000    0.5000    0.5000
  band No.  band energies     occupation
    135       1.2467      2.00000
    136       1.2847      2.00000
    137       3.3891      0.00000
    138       3.5577      0.00000
 k-point     8 :       0.5000    0.5000    0.5000
  band No.  band energies     occupation
    135       1.3040      2.00000
    136       1.3168      2.00000
    137       3.4023      0.00000
    138       3.5634      0.00000
```

Its gap is 3.3891 − 1.3390 = 2.050 eV, and its least direct gap among these few points 2.086 eV. The hybrid then took these settings and cycles.

```
ENCUT = 500
NBANDS = 150
GGA = PE
LHFCALC = True
HFSCREEN = 0.20787
PRECFOCK = Fast
```

```
       N       E                     dE             d eps       ncg     rms          rms(c)
DAV:   1    -0.116251291500E+03   -0.11625E+03   -0.16789E+01  3600   0.427E+01    0.469E+00
DAV:   2    -0.116138154943E+03    0.11314E+00   -0.76483E-01  3915   0.514E+00    0.386E+00
DAV:   3    -0.116003974043E+03    0.13418E+00   -0.18550E-01  3750   0.393E+00    0.311E+00
DAV:   4    -0.115956126105E+03    0.47848E-01   -0.74439E-02  3465   0.251E+00    0.238E+00
DAV:   5    -0.115938659886E+03    0.17466E-01   -0.23412E-02  2340   0.147E+00    0.175E+00
DAV:   6    -0.115932337841E+03    0.63220E-02   -0.11135E-02  2925   0.863E-01    0.128E+00
DAV:   7    -0.115929994035E+03    0.23438E-02   -0.34627E-03  2415   0.504E-01    0.940E-01
DAV:   8    -0.115929013508E+03    0.98053E-03   -0.12141E-03  1920   0.303E-01    0.697E-01
DAV:   9    -0.115928591081E+03    0.42243E-03   -0.55284E-04  1470   0.214E-01    0.518E-01
DAV:  10    -0.115928394312E+03    0.19677E-03   -0.34593E-04  1425   0.156E-01
   1 F= -.11592839E+03 E0= -.11592839E+03  d E =-.841171-122
```

These are its levels at every point that was run.

```
 k-point     1 :       0.0000    0.0000    0.0000
  band No.  band energies     occupation
    135       0.7286      2.00000
    136       0.8452      2.00000
    137       3.8150      0.00000
    138       3.9661      0.00000
 k-point     2 :       0.5000    0.0000    0.0000
  band No.  band energies     occupation
    135       0.7636      2.00000
    136       0.7803      2.00000
    137       3.8026      0.00000
    138       3.9624      0.00000
 k-point     3 :       0.0000    0.5000    0.0000
  band No.  band energies     occupation
    135       0.7158      2.00000
    136       0.8091      2.00000
    137       3.7791      0.00000
    138       3.9273      0.00000
 k-point     4 :       0.5000    0.5000    0.0000
  band No.  band energies     occupation
    135       0.7177      2.00000
    136       0.7899      2.00000
    137       3.8380      0.00000
    138       3.9614      0.00000
 k-point     5 :       0.0000    0.0000    0.5000
  band No.  band energies     occupation
    135       0.6979      2.00000
    136       0.7446      2.00000
    137       3.8427      0.00000
    138       3.9929      0.00000
 k-point     6 :       0.5000    0.0000    0.5000
  band No.  band energies     occupation
    135       0.7974      2.00000
    136       0.8358      2.00000
    137       3.8878      0.00000
    138       4.0004      0.00000
 k-point     7 :       0.0000    0.5000    0.5000
  band No.  band energies     occupation
    135       0.7190      2.00000
    136       0.7239      2.00000
    137       3.7315      0.00000
    138       3.9214      0.00000
 k-point     8 :       0.5000    0.5000    0.5000
  band No.  band energies     occupation
    135       0.7899      2.00000
    136       0.8313      2.00000
    137       3.7478      0.00000
    138       3.9228      0.00000
```

The valence top lies at Γ and the conduction bottom at (0, 0.5, 0.5), so the gap is 3.7315 − 0.8452 = 2.886 eV. Among these points the least direct gap is 2.917 eV, at (0.5, 0.5, 0.5). At the same settings the hybrid thus changes the gap by +0.836 eV. Those settings, with no rVV10, a lower cutoff and fewer points, take the gap from r²SCAN+rVV10's 2.039 to 2.050 eV, which no error bar here covers. Against the gap of the spectrum's own bands, HSE06's lies 2.8863 − 2.0390 = 0.8473 eV higher. Moving all their empty levels up by that puts their least direct gap at 2.067 + 0.847 = 2.91 eV.

For an error bar both were run again on a 1×1×1 mesh. First r²SCAN, then HSE06:

```
 k-point     1 :       0.0000    0.0000    0.0000
  band No.  band energies     occupation
    135       1.2393      2.00000
    136       1.3281      2.00000
    137       3.4550      0.00000
    138       3.5894      0.00000
 k-point     2 :       0.0000    0.5000   -0.5000
  band No.  band energies     occupation
    135       1.2350      2.00000
    136       1.2778      2.00000
    137       3.3781      0.00000
    138       3.5468      0.00000
```

```
 k-point     1 :       0.0000    0.0000    0.0000
  band No.  band energies     occupation
    135       0.6942      2.00000
    136       0.8116      2.00000
    137       3.8230      0.00000
    138       3.9719      0.00000
 k-point     2 :       0.0000    0.5000   -0.5000
  band No.  band energies     occupation
    135       0.7124      2.00000
    136       0.7297      2.00000
    137       3.7226      0.00000
    138       3.9115      0.00000
```

Here the gaps are 3.3781 − 1.3281 = 2.050 eV and 3.7226 − 0.8116 = 2.911 eV, so the hybrid's change is +0.861 eV. HSE06's gaps on the two meshes differ by |2.8863 − 2.9110| = 0.0247 eV.

Heavy atoms' orbitals make up part of the band edges, so r²SCAN was also run with spinors and spin–orbit coupling, self-consistently on a 2×2×2 mesh with the band edges' own points added. Without the coupling it gave edges that are already printed above. These are the edges with it, where each level holds one electron.

```
 k-point     1 :       0.0000    0.0000    0.0000
  band No.  band energies     occupation
    269       1.2104      1.00000
    270       1.2104      1.00000
    271       1.3733      1.00000
    272       1.3733      1.00000
    273       3.4546      0.00000
    274       3.4546      0.00000
    275       3.5892      0.00000
    276       3.5892      0.00000
 k-point     7 :       0.0000    0.5000    0.5000
  band No.  band energies     occupation
    269       1.2717      1.00000
    270       1.2717      1.00000
    271       1.3232      1.00000
    272       1.3232      1.00000
    273       3.3801      0.00000
    274       3.3801      0.00000
    275       3.5439      0.00000
    276       3.5439      0.00000
```

The gap goes from 3.3891 − 1.3390 = 2.050 eV to 3.3801 − 1.3733 = 2.007 eV, a change of -0.043 eV. Added to HSE06's gap, that gives 2.84 eV. The spectrum below leaves the coupling out.

#### Which transitions are allowed

A transition's oscillator strength along an axis is f = ΔE |r|² / (ħ²/2m), with r the dipole between its two states, read from VASP's file WAVEDER. It is added up over degenerate levels, for one spin. ħ²/2m is 3.810 eV Å². Here and below, physical constants are CODATA's. V1 is the highest filled band and C1 the lowest empty one. Here a transition counts as allowed if f reaches 0.05 along some axis, as forbidden if it stays under 0.001, and as weak in between. These are the lowest at the points of the further run, among those from at most the 11 highest filled bands to at most the 7 lowest empty ones, with r²SCAN+rVV10's own energies.

At (-0.25, -0.333, 0.333):

| ΔE (eV) | From | To | r² along x, y, z (Å²) | f along x | f along y | f along z | Kind |
| --- | --- | --- | --- | --- | --- | --- | --- |
| 2.066 | V1 (Cl p 53%, Pb s 23% and Pt d 22%) | C1 (Pt d 61% and Cl p 33%) | 0.0481, 0.0019, 0.0490 | 0.0261 | 0.0010 | 0.0266 | weak |
| 2.093 | V2 (Cl p 57%, Pt d 23% and Pb s 19%) | C1 (Pt d 61% and Cl p 33%) | 0.1544, 0.0020, 0.0012 | 0.0848 | 0.0011 | 0.0007 | allowed |
| 2.188 | V3 (Cl p 76% and Pt d 18%) | C1 (Pt d 61% and Cl p 33%) | 0.0624, 0.0128, 0.0015 | 0.0358 | 0.0073 | 0.0009 | weak |
| 2.237 | V4 (Cl p 65%, Pb s 18% and Pt d 15%) | C1 (Pt d 61% and Cl p 33%) | 0.0007, 0.0048, 0.0097 | 0.0004 | 0.0028 | 0.0057 | weak |
| 2.242 | V1 (Cl p 53%, Pb s 23% and Pt d 22%) | C2 (Pt d 59% and Cl p 36%) | 0.0435, 0.0168, 0.0003 | 0.0256 | 0.0099 | 0.0002 | weak |
| 2.268 | V2 (Cl p 57%, Pt d 23% and Pb s 19%) | C2 (Pt d 59% and Cl p 36%) | 0.0201, 0.0222, 0.0233 | 0.0119 | 0.0132 | 0.0139 | weak |
| 2.306 | V5 (Cl p 62% and Pt d 33%) | C1 (Pt d 61% and Cl p 33%) | 0.0083, 0.0007, 0.0094 | 0.0050 | 0.0004 | 0.0057 | weak |
| 2.356 | V1 (Cl p 53%, Pb s 23% and Pt d 22%) | C3 (Pt d 59% and Cl p 37%) | 0.0050, 0.0001, 0.0154 | 0.0031 | 0.0001 | 0.0095 | weak |
| 2.364 | V3 (Cl p 76% and Pt d 18%) | C2 (Pt d 59% and Cl p 36%) | 0.0164, 0.0049, 0.0146 | 0.0102 | 0.0030 | 0.0091 | weak |
| 2.377 | V1 (Cl p 53%, Pb s 23% and Pt d 22%) | C4 (Pt d 59% and Cl p 38%) | 0.0127, 0.0020, 0.0074 | 0.0079 | 0.0013 | 0.0046 | weak |
| 2.382 | V2 (Cl p 57%, Pt d 23% and Pb s 19%) | C3 (Pt d 59% and Cl p 37%) | 0.0025, 0.0014, 0.0020 | 0.0016 | 0.0009 | 0.0013 | weak |
| 2.384 | V6 (Cl p 67%, Pb s 16% and Pt d 14%) | C1 (Pt d 61% and Cl p 33%) | 0.0008, 0.0318, 0.0022 | 0.0005 | 0.0199 | 0.0014 | weak |

At Γ:

| ΔE (eV) | From | To | r² along x, y, z (Å²) | f along x | f along y | f along z | Kind |
| --- | --- | --- | --- | --- | --- | --- | --- |
| 2.118 | V1 (Cl p 57%, Pt d 21% and Pb s 20%) | C1 (Pt d 59% and Cl p 35%) | 0.0481, 0.0067, 0.0135 | 0.0268 | 0.0037 | 0.0075 | weak |
| 2.208 | V2 (Cl p 58% and Pt d 33%) | C1 (Pt d 59% and Cl p 35%) | 0.0612, 0.0118, 0.0051 | 0.0355 | 0.0068 | 0.0029 | weak |
| 2.253 | V1 (Cl p 57%, Pt d 21% and Pb s 20%) | C2 (Pt d 59% and Cl p 37%) | 0.0000, 0.0000, 0.0000 | 0.0000 | 0.0000 | 0.0000 | forbidden |
| 2.283 | V3 (Cl p 70%, Pb s 17% and Pt d 10%) | C1 (Pt d 59% and Cl p 35%) | 0.0000, 0.0000, 0.0000 | 0.0000 | 0.0000 | 0.0000 | forbidden |
| 2.297 | V4 (Cl p 68% and Pb s 21%) | C1 (Pt d 59% and Cl p 35%) | 0.2091, 0.1123, 0.0651 | 0.1261 | 0.0677 | 0.0393 | allowed |
| 2.308 | V1 (Cl p 57%, Pt d 21% and Pb s 20%) | C3 (Pt d 58% and Cl p 37%) | 0.0000, 0.0000, 0.0000 | 0.0000 | 0.0000 | 0.0000 | forbidden |
| 2.322 | V1 (Cl p 57%, Pt d 21% and Pb s 20%) | C4 (Pt d 59% and Cl p 38%) | 0.0022, 0.0238, 0.1608 | 0.0013 | 0.0145 | 0.0980 | allowed |
| 2.343 | V2 (Cl p 58% and Pt d 33%) | C2 (Pt d 59% and Cl p 37%) | 0.0000, 0.0000, 0.0000 | 0.0000 | 0.0000 | 0.0000 | forbidden |
| 2.398 | V2 (Cl p 58% and Pt d 33%) | C3 (Pt d 58% and Cl p 37%) | 0.0000, 0.0000, 0.0000 | 0.0000 | 0.0000 | 0.0000 | forbidden |
| 2.412 | V2 (Cl p 58% and Pt d 33%) | C4 (Pt d 59% and Cl p 38%) | 0.0109, 0.0054, 0.0199 | 0.0069 | 0.0034 | 0.0126 | weak |
| 2.417 | V3 (Cl p 70%, Pb s 17% and Pt d 10%) | C2 (Pt d 59% and Cl p 37%) | 0.0011, 0.0172, 0.0030 | 0.0007 | 0.0109 | 0.0019 | weak |
| 2.432 | V4 (Cl p 68% and Pb s 21%) | C2 (Pt d 59% and Cl p 37%) | 0.0000, 0.0000, 0.0000 | 0.0000 | 0.0000 | 0.0000 | forbidden |

At (0, 0.5, -0.5):

| ΔE (eV) | From | To | r² along x, y, z (Å²) | f along x | f along y | f along z | Kind |
| --- | --- | --- | --- | --- | --- | --- | --- |
| 2.094 | V1 (Cl p 60%, Pt d 27% and Pb s 12%) | C1 (Pt d 61% and Cl p 33%) | 0.0004, 0.0009, 0.0646 | 0.0002 | 0.0005 | 0.0355 | weak |
| 2.133 | V2 (Cl p 65%, Pt d 18% and Pb s 16%) | C1 (Pt d 61% and Cl p 33%) | 0.0000, 0.0000, 0.0000 | 0.0000 | 0.0000 | 0.0000 | forbidden |
| 2.221 | V3 (Cl p 60%, Pt d 26% and Pb s 12%) | C1 (Pt d 61% and Cl p 33%) | 0.1038, 0.0247, 0.0554 | 0.0605 | 0.0144 | 0.0323 | allowed |
| 2.255 | V4 (Cl p 61%, Pb s 19% and Pt d 16%) | C1 (Pt d 61% and Cl p 33%) | 0.0000, 0.0000, 0.0000 | 0.0000 | 0.0000 | 0.0000 | forbidden |
| 2.265 | V1 (Cl p 60%, Pt d 27% and Pb s 12%) | C2 (Pt d 59% and Cl p 36%) | 0.0000, 0.0000, 0.0000 | 0.0000 | 0.0000 | 0.0000 | forbidden |
| 2.304 | V2 (Cl p 65%, Pt d 18% and Pb s 16%) | C2 (Pt d 59% and Cl p 36%) | 0.0003, 0.0043, 0.0030 | 0.0002 | 0.0026 | 0.0018 | weak |
| 2.332 | V5 (Cl p 62% and Pb s 26%) | C1 (Pt d 61% and Cl p 33%) | 0.0651, 0.0194, 0.0723 | 0.0398 | 0.0119 | 0.0443 | weak |
| 2.359 | V6 (Cl p 68% and Pt d 24%) | C1 (Pt d 61% and Cl p 33%) | 0.0000, 0.0000, 0.0000 | 0.0000 | 0.0000 | 0.0000 | forbidden |
| 2.391 | V1 (Cl p 60%, Pt d 27% and Pb s 12%) | C3 (Pt d 60% and Cl p 37%) | 0.0000, 0.0000, 0.0000 | 0.0000 | 0.0000 | 0.0000 | forbidden |
| 2.392 | V3 (Cl p 60%, Pt d 26% and Pb s 12%) | C2 (Pt d 59% and Cl p 36%) | 0.0000, 0.0000, 0.0000 | 0.0000 | 0.0000 | 0.0000 | forbidden |
| 2.403 | V7 (Cl p 84%) | C1 (Pt d 61% and Cl p 33%) | 0.0204, 0.1313, 0.0067 | 0.0128 | 0.0828 | 0.0042 | allowed |
| 2.426 | V4 (Cl p 61%, Pb s 19% and Pt d 16%) | C2 (Pt d 59% and Cl p 36%) | 0.0435, 0.0362, 0.0819 | 0.0277 | 0.0231 | 0.0521 | allowed |

The lowest transition, at (-0.25, -0.333, 0.333), goes from Cl p 53%, Pb s 23% and Pt d 22% to Pt d 61% and Cl p 33%. It is weak, with f = 0.027 along z. The lowest allowed one at the points listed lies 0.027 eV higher, at (-0.25, -0.333, 0.333).

#### The spectrum

These are rows of VASP's imaginary part, every 0.1 eV and then every 0.5, on the 4×3×3 mesh, from just under the gap, before any shift.

```
  frequency dependent IMAGINARY DIELECTRIC FUNCTION (independent particle, no local field effects) density-density
     E(ev)      X         Y         Z        XY        YZ        ZX
    1.800000    0.000000    0.000000    0.000000    0.000000    0.000000    0.000000
    1.900000    0.000000    0.000000    0.000000    0.000000    0.000000    0.000000
    2.000000    0.000000    0.000000    0.000000    0.000000    0.000000    0.000000
    2.100000    0.259044    0.112093    0.384320   -0.054759    0.069483   -0.156516
    2.200000    0.428829    0.159605    0.098608    0.010044    0.011578   -0.018257
    2.300000    1.371509    0.716131    0.510367   -0.508241    0.208715   -0.384218
    2.400000    1.443444    1.113945    1.531285   -0.008695    0.091171   -0.484184
    2.500000    1.090321    1.691373    1.168274   -0.080135    0.273881   -0.183376
    2.600000    0.961647    1.814238    1.518602    0.118477    0.009371    0.074642
    2.700000    0.907942    1.559626    1.385766    0.071148   -0.002810   -0.175992
    2.800000    1.030507    2.222622    2.408082   -0.086221   -0.230868   -0.042254
    2.900000    1.100570    1.748778    1.429229    0.006958   -0.176126    0.039018
    3.000000    2.025683    2.472469    2.620113   -0.033920   -0.065398   -0.286147
    3.100000    2.599550    3.396756    4.700336    0.889357   -0.347619   -0.185814
    3.200000    2.248096    2.590524    2.069253   -0.362397   -0.060012   -0.322114
    3.300000    2.128996    3.628387    1.866718   -0.777762   -0.437795    0.264250
    3.400000    2.740790    2.533502    1.579968   -1.090462    0.035638    0.209408
    3.500000    2.460048    2.207833    2.217429   -0.809892   -0.244568    0.084824
    3.600000    2.663516    2.475712    2.297141   -0.624312    0.007098    0.328979
    3.700000    2.057849    4.064437    2.413139    0.263411    1.551763    0.239337
    3.800000    3.502613    2.403241    2.157019   -1.037302    0.387938   -0.430000
    3.900000    2.973365    2.250380    1.782072   -0.219561   -0.187943    0.051512
    4.000000    2.717001    2.388607    1.850042   -0.152720    0.380544    0.111792
    4.100000    2.552630    1.937293    2.096894   -0.440422   -0.276935   -0.102226
    4.200000    1.574625    1.502991    1.148088    0.013032    0.079851    0.020529
    4.300000    1.313804    1.717019    1.938192    0.112870    0.097151    0.309870
    4.400000    2.341420    2.230867    2.287490    0.763895   -0.223754    0.010228
    4.500000    3.143474    2.645055    1.899213    1.017250   -0.043876    0.222149
    4.600000    3.385674    2.850130    2.704541    1.156098   -0.095238    0.298120
    4.700000    5.504228    3.810564    4.592099    1.358381   -0.025934    1.758101
    4.800000    5.508696    4.107360    4.108930    0.977243    0.087265    1.758147
    4.900000    5.036429    5.155708    3.983139    0.715510   -0.131493    0.816521
    5.000000    5.138054    5.219040    3.946114    0.939556    0.331730    0.646756
    5.100000    4.987535    5.336916    4.560902    0.568953   -0.179524    0.550384
    5.200000    5.473965    6.524402    5.677364    0.144841   -0.271302    0.083277
    5.300000    7.166207   11.487586    6.952376    1.877435    1.732402    0.735208
    5.400000    8.829430    8.263812    9.975552   -1.537359   -0.814379   -0.300807
    5.500000   11.393697    9.856089   11.405646   -1.161647   -1.139469   -1.456154
    5.600000   10.417021    9.493683   11.882116   -0.544105   -0.812763    0.014577
    5.700000   11.080392   11.556221   11.504236    0.248166    1.086863    0.140206
    5.800000   12.741333   11.454079   11.529888   -0.220982   -0.531711   -0.400886
    5.900000   10.883026   10.807688   11.900130    0.973175   -2.565158   -1.830982
    6.000000    6.706133    7.987002   10.123009    0.463216   -1.594896   -1.221948
    6.100000    6.503364    7.346747    8.437267    0.915216   -0.563419   -1.594539
    6.200000    6.176420    6.116260    8.727886    0.240444   -0.838670   -0.923972
    6.300000    6.548259    6.071708    8.759049   -0.071653   -0.270545   -0.960516
    6.400000    6.372806    5.431837    6.798258   -0.213694    0.600900   -1.373857
    6.500000    5.656053    5.789944    6.605718   -0.819425    0.532167   -0.985120
    6.600000    6.127252    4.898716    6.787588   -0.757346    0.532436   -1.060934
    6.700000    5.042775    4.556804    6.119694   -0.442377   -0.160535   -0.601506
    6.800000    4.501646    4.218521    6.139594   -0.161203    0.360155   -0.539085
    6.900000    3.768108    3.764396    4.989199   -0.035093   -0.038009   -0.290540
    7.000000    2.762430    3.047230    4.514670   -0.034640   -0.161188   -0.048706
    7.100000    2.721931    2.613413    3.715373   -0.039528    0.065388   -0.187947
    7.200000    2.393635    2.849371    3.572413   -0.257684   -0.171071   -0.098374
    7.300000    2.433193    2.732540    3.126508   -0.423276    0.057154    0.056462
    7.400000    2.028013    2.163216    2.649829   -0.400465    0.080307   -0.126408
    7.500000    1.840018    2.165337    2.547340   -0.338633   -0.094790   -0.033742
    7.600000    1.496141    1.861623    2.426950   -0.196741   -0.115145    0.085038
    7.700000    1.573535    1.727189    2.192803   -0.140840   -0.209240   -0.040452
    7.800000    1.423703    1.704792    1.980230   -0.158044   -0.105130   -0.165512
    7.900000    1.481125    1.949179    1.976139   -0.207977   -0.131352   -0.208862
    8.000000    1.316829    1.595860    1.654915   -0.206476    0.012009   -0.245668
    8.100000    1.640829    1.451417    1.363315   -0.073885    0.029421   -0.341259
    8.200000    1.190321    1.255928    1.304291   -0.068203    0.011717   -0.129412
    8.300000    0.991550    1.211189    1.066945   -0.082608    0.116350   -0.244711
    8.400000    1.012390    1.096155    1.203045    0.027117    0.085609   -0.229992
    8.500000    0.821427    0.841236    1.011759    0.004197    0.011018   -0.112986
    8.600000    0.877638    0.983835    0.867240   -0.188405    0.061479   -0.075062
    8.700000    0.885770    1.061451    0.743097   -0.205247    0.080568   -0.000268
    8.800000    0.810456    1.295546    0.758183   -0.353108    0.070469    0.006893
    8.900000    0.865703    1.358153    0.878607   -0.048598   -0.125315    0.078378
    9.000000    1.196727    1.456799    1.052359    0.046849   -0.212232    0.073759
    9.100000    0.932173    1.471490    0.787056   -0.051932   -0.025722   -0.031499
    9.200000    0.914238    1.255865    0.896849    0.072508   -0.030399   -0.057020
    9.300000    0.951056    1.360575    1.070819    0.041334   -0.022985    0.050970
    9.400000    1.193869    1.206729    1.113526    0.201921    0.074693    0.055031
    9.500000    1.449156    1.196324    1.400219    0.035286    0.118427   -0.028101
    9.600000    1.548083    1.418665    1.373332    0.074988    0.136792   -0.008702
    9.700000    1.960856    1.657784    1.726807    0.124414    0.040052    0.040294
    9.800000    2.348478    2.058680    2.368263    0.044163    0.174405   -0.094749
    9.900000    2.339500    2.161153    2.563345    0.163456    0.171926   -0.112961
   10.000000    2.280688    1.986735    2.357812    0.006871    0.076789    0.061871
   10.100000    2.590149    2.973352    2.679381   -0.036246    0.240215    0.086192
   10.200000    2.762771    3.088469    2.997920    0.015805    0.068216    0.122148
   10.300000    3.048660    3.208635    3.145596   -0.011543    0.230497    0.115561
   10.400000    3.299459    3.431911    3.031455   -0.059454   -0.082329    0.225449
   10.500000    4.338609    4.142551    3.704925   -0.326717   -0.183510    0.163115
   10.600000    5.047564    5.024720    3.950023   -0.010881   -0.027706    0.175693
   10.700000    5.403300    4.539538    4.312009    0.181338    0.365423   -0.251156
   10.800000    5.246028    4.352267    4.053064    0.063709    0.273603    0.318190
   10.900000    4.960446    5.102581    5.153890    0.247305    0.688646    0.331213
   11.000000    4.911044    5.197333    4.655385    0.103689    0.563752    0.405475
   11.100000    4.152897    4.729139    3.619747   -0.466269    0.107284    0.245026
   11.200000    4.162685    4.537040    3.746172   -0.359764   -0.248736    0.301747
   11.300000    5.287097    4.629801    3.761056   -0.419153    0.380709    0.424626
   11.400000    4.528520    4.760203    3.450681   -0.148867   -0.064290    0.226215
   11.500000    5.339427    4.468598    3.537006   -0.187173    0.073792    0.371948
   11.600000    4.648082    4.729571    3.553031    0.267747    0.038103    0.191440
   11.700000    4.578848    4.967892    3.942805    0.592861   -0.087268   -0.219432
   11.800000    4.085272    4.397891    3.820418    0.274227   -0.003246    0.006342
   11.900000    3.763211    4.584625    3.758503    0.066253   -0.070767    0.054832
   12.000000    3.887696    4.119378    3.979598   -0.208036   -0.019792    0.043987
   12.500000    3.373183    3.204281    3.761376    0.036089    0.098686   -0.014248
   13.000000    2.555454    2.829393    2.777625    0.084624    0.054938   -0.055338
   13.500000    2.401918    2.451030    2.560774    0.138295    0.005609    0.014926
   14.000000    2.170991    2.444030    2.329488   -0.032405   -0.029494    0.035589
   14.500000    1.993881    2.186146    1.953514   -0.013155   -0.013325    0.035290
   15.000000    1.978503    1.922064    1.862251    0.019127   -0.080268    0.065935
   15.500000    1.832163    1.636131    1.784584   -0.091733   -0.001639    0.050185
   16.000000    1.621420    1.561062    1.492656   -0.069696   -0.010356    0.045276
   16.500000    1.507943    1.348818    1.406671    0.034051   -0.040471    0.054306
   17.000000    1.160390    1.229157    1.284860   -0.016303   -0.022568    0.028218
   17.500000    1.101703    1.064152    1.080504    0.033650   -0.019821   -0.043217
   18.000000    0.990077    0.966842    0.999762   -0.025331    0.033507   -0.038894
   18.500000    0.856637    0.888296    0.826737   -0.009278   -0.000616   -0.010474
   19.000000    0.827365    0.771206    0.711346    0.003585    0.025782   -0.033269
   19.500000    0.667731    0.682568    0.691464   -0.038080   -0.000565   -0.014888
   20.000000    0.691487    0.698525    0.658782   -0.018106   -0.013889   -0.002699
   20.500000    1.153181    1.077868    1.053967    0.002082   -0.080529    0.165293
   21.000000    0.967199    0.929530    0.862776   -0.045714    0.026127   -0.003673
   21.500000    1.029398    0.911538    0.988974    0.061138    0.019890   -0.002369
   22.000000    0.605152    0.625848    0.587300    0.014709    0.000963   -0.013925
   22.500000    0.429629    0.406903    0.402927    0.017094    0.013605   -0.020465
   23.000000    0.343687    0.359448    0.317647   -0.007507   -0.010327    0.011311
   23.500000    0.300110    0.296630    0.303818    0.005903    0.003583    0.002306
   24.000000    0.269985    0.251535    0.254919    0.000781    0.004607    0.001254
```

Every transition under 30 eV was moved up by the 0.847 eV that brings the gap to HSE06's, with its dipole kept, and ε₁ was found again. That takes the mean static permittivity from 5.34 to 4.80, with principal values from 4.72 to 4.87.

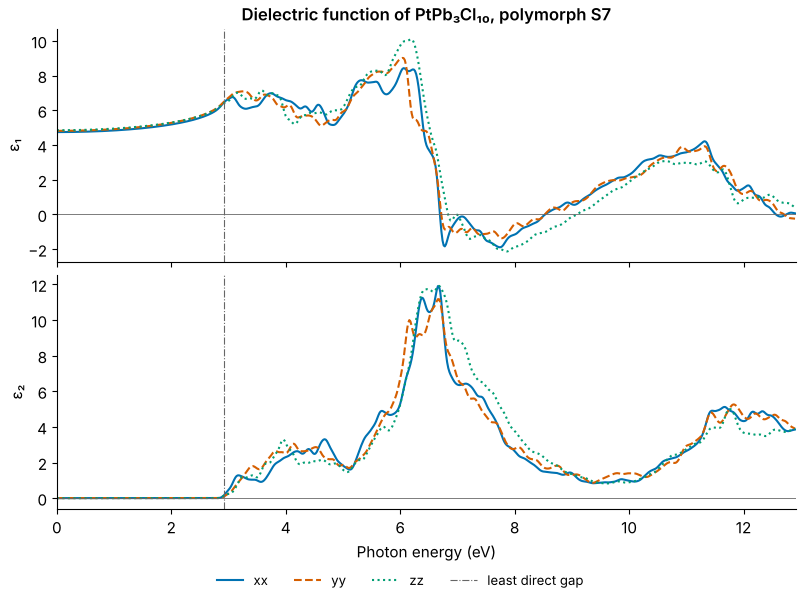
The real (top) and imaginary (bottom) diagonal parts of the dielectric tensor from independent transitions in r²SCAN+rVV10, moved up by 0.85 eV to HSE06's gap, smoothed by 0.05 eV.

The table gives the tensor that results, in the axes above, each value as a mean over 0.02 eV. The complex index is n + ik = √ε, the absorption coefficient is α = 4πk/λ, and the reflectance face on is |(√ε − 1)/(√ε + 1)|². In the table n, k and α are those of the mean of the tensor's diagonal, and R is the mean over its three principal polarisations.

| Energy (eV) | ε₁ xx | ε₁ yy | ε₁ zz | ε₁ xy | ε₁ xz | ε₁ yz | ε₂ xx | ε₂ yy | ε₂ zz | ε₂ xy | ε₂ xz | ε₂ yz | n | k | α (1/µm) | R (%) |
| --- | --- | --- | --- | --- | --- | --- | --- | --- | --- | --- | --- | --- | --- | --- | --- | --- |
| 0.0 | 4.74 | 4.81 | 4.85 | -0.01 | -0.04 | -0.02 | 0.00 | 0.00 | 0.00 | 0.00 | 0.00 | 0.00 | 2.191 | 0.000 | 0.00 | 13.9 |
| 0.5 | 4.77 | 4.84 | 4.87 | -0.01 | -0.04 | -0.02 | 0.00 | 0.00 | 0.00 | 0.00 | 0.00 | 0.00 | 2.196 | 0.000 | 0.00 | 14.0 |
| 1.0 | 4.84 | 4.91 | 4.94 | -0.01 | -0.05 | -0.02 | 0.00 | 0.00 | 0.00 | 0.00 | 0.00 | 0.00 | 2.213 | 0.000 | 0.00 | 14.3 |
| 1.5 | 4.97 | 5.05 | 5.07 | -0.01 | -0.05 | -0.02 | 0.00 | 0.00 | 0.00 | 0.00 | 0.00 | 0.00 | 2.243 | 0.000 | 0.00 | 14.7 |
| 2.0 | 5.18 | 5.27 | 5.29 | -0.02 | -0.06 | -0.02 | 0.00 | 0.00 | 0.00 | 0.00 | 0.00 | 0.00 | 2.291 | 0.000 | 0.00 | 15.4 |
| 2.1 | 5.24 | 5.34 | 5.35 | -0.02 | -0.06 | -0.01 | 0.00 | 0.00 | 0.00 | 0.00 | 0.00 | 0.00 | 2.304 | 0.000 | 0.00 | 15.6 |
| 2.2 | 5.30 | 5.40 | 5.41 | -0.03 | -0.06 | -0.01 | 0.00 | 0.00 | 0.00 | 0.00 | 0.00 | 0.00 | 2.318 | 0.000 | 0.00 | 15.8 |
| 2.3 | 5.38 | 5.48 | 5.49 | -0.03 | -0.07 | -0.01 | 0.00 | 0.00 | 0.00 | 0.00 | 0.00 | 0.00 | 2.334 | 0.000 | 0.00 | 16.0 |
| 2.4 | 5.46 | 5.57 | 5.57 | -0.03 | -0.07 | -0.01 | 0.00 | 0.00 | 0.00 | 0.00 | 0.00 | 0.00 | 2.352 | 0.000 | 0.00 | 16.3 |
| 2.5 | 5.56 | 5.67 | 5.66 | -0.04 | -0.08 | -0.01 | 0.00 | 0.00 | 0.00 | 0.00 | 0.00 | 0.00 | 2.373 | 0.000 | 0.00 | 16.6 |
| 2.6 | 5.67 | 5.79 | 5.77 | -0.05 | -0.09 | 0.00 | 0.00 | 0.00 | 0.00 | 0.00 | 0.00 | 0.00 | 2.397 | 0.000 | 0.00 | 16.9 |
| 2.7 | 5.82 | 5.93 | 5.91 | -0.06 | -0.10 | 0.00 | 0.00 | 0.00 | 0.00 | 0.00 | 0.00 | 0.00 | 2.426 | 0.000 | 0.00 | 17.3 |
| 2.8 | 6.01 | 6.12 | 6.08 | -0.08 | -0.12 | 0.02 | 0.00 | 0.00 | 0.00 | 0.00 | 0.00 | 0.00 | 2.464 | 0.000 | 0.00 | 17.9 |
| 2.9 | 6.37 | 6.41 | 6.41 | -0.14 | -0.19 | 0.06 | 0.00 | 0.00 | 0.00 | 0.00 | 0.00 | 0.00 | 2.529 | 0.000 | 0.00 | 18.8 |
| 3.0 | 6.55 | 6.63 | 6.37 | -0.12 | -0.15 | 0.02 | 0.55 | 0.34 | 0.22 | -0.17 | -0.07 | 0.10 | 2.554 | 0.073 | 2.21 | 19.2 |
| 3.1 | 7.00 | 7.10 | 6.99 | -0.36 | -0.32 | 0.06 | 1.33 | 0.76 | 0.58 | -0.49 | -0.39 | 0.24 | 2.657 | 0.168 | 5.26 | 20.8 |
| 3.2 | 6.03 | 7.04 | 7.12 | 0.37 | -0.06 | -0.14 | 1.19 | 1.09 | 1.22 | -0.20 | -0.27 | -0.03 | 2.604 | 0.224 | 7.27 | 20.1 |
| 3.3 | 5.95 | 7.02 | 6.51 | 0.13 | 0.23 | -0.05 | 1.05 | 1.40 | 1.04 | -0.05 | -0.17 | 0.13 | 2.558 | 0.227 | 7.59 | 19.5 |
| 3.4 | 6.14 | 6.76 | 6.71 | 0.11 | 0.22 | -0.32 | 0.98 | 1.96 | 1.34 | 0.04 | -0.15 | 0.22 | 2.571 | 0.277 | 9.55 | 19.9 |
| 3.5 | 6.12 | 6.46 | 6.64 | -0.02 | 0.01 | -0.16 | 1.05 | 1.62 | 0.82 | 0.21 | 0.01 | 0.04 | 2.541 | 0.229 | 8.12 | 19.3 |
| 3.6 | 6.65 | 6.99 | 7.30 | -0.20 | 0.07 | -0.23 | 0.85 | 1.69 | 1.70 | -0.04 | -0.03 | -0.28 | 2.656 | 0.266 | 9.72 | 20.9 |
| 3.7 | 7.06 | 6.82 | 6.68 | -0.04 | 0.10 | -0.16 | 1.40 | 2.39 | 1.82 | -0.07 | -0.19 | 0.14 | 2.642 | 0.354 | 13.29 | 21.1 |
| 3.8 | 6.85 | 6.75 | 7.05 | 0.16 | -0.06 | 0.15 | 2.01 | 2.99 | 2.51 | 0.15 | 0.14 | 0.08 | 2.665 | 0.470 | 18.09 | 22.0 |
| 3.9 | 6.71 | 6.53 | 7.26 | 0.19 | 0.14 | -0.31 | 2.01 | 2.44 | 2.64 | 0.32 | -0.06 | -0.03 | 2.652 | 0.446 | 17.62 | 21.6 |
| 4.0 | 6.54 | 6.17 | 5.34 | -1.03 | 0.01 | -0.23 | 2.29 | 2.20 | 3.07 | -0.16 | -0.03 | -0.19 | 2.503 | 0.503 | 20.39 | 20.1 |
| 4.1 | 6.72 | 6.54 | 5.58 | -0.91 | 0.49 | 0.24 | 2.45 | 2.84 | 3.08 | -0.09 | -0.05 | -0.27 | 2.564 | 0.544 | 22.61 | 21.1 |
| 4.2 | 6.36 | 5.32 | 5.31 | -0.39 | 0.07 | 0.29 | 2.75 | 2.61 | 1.95 | -0.71 | 0.19 | -0.19 | 2.432 | 0.501 | 21.33 | 19.1 |
| 4.3 | 6.26 | 5.77 | 5.96 | -0.05 | 0.02 | 0.16 | 2.00 | 2.48 | 1.83 | -0.54 | 0.10 | 0.07 | 2.485 | 0.423 | 18.46 | 19.4 |
| 4.4 | 5.96 | 5.69 | 5.91 | 0.54 | 0.27 | 0.26 | 3.14 | 2.85 | 1.63 | -1.35 | 0.17 | 0.05 | 2.473 | 0.514 | 22.91 | 20.3 |
| 4.5 | 5.85 | 5.34 | 5.46 | 0.48 | -0.15 | 0.54 | 2.21 | 2.73 | 1.95 | -0.33 | 0.24 | 0.27 | 2.404 | 0.478 | 21.81 | 18.7 |
| 4.6 | 6.20 | 4.80 | 5.77 | 0.20 | -0.28 | -0.33 | 3.19 | 2.62 | 2.15 | 0.09 | 0.37 | 0.77 | 2.427 | 0.546 | 25.46 | 19.6 |
| 4.7 | 5.71 | 5.37 | 5.55 | 0.63 | 0.03 | -0.42 | 3.73 | 2.23 | 2.15 | -0.44 | 0.33 | 0.18 | 2.419 | 0.559 | 26.62 | 19.6 |
| 4.8 | 5.49 | 5.69 | 6.11 | 0.40 | 0.11 | -0.03 | 2.71 | 2.20 | 1.90 | -0.25 | -0.15 | 0.18 | 2.445 | 0.465 | 22.60 | 19.2 |
| 4.9 | 5.37 | 5.16 | 5.96 | 0.42 | 0.02 | -0.65 | 1.57 | 1.57 | 2.05 | -0.10 | -0.11 | 0.16 | 2.373 | 0.364 | 18.08 | 17.5 |
| 5.0 | 5.76 | 5.99 | 6.22 | 0.85 | 0.12 | -0.26 | 1.89 | 2.23 | 1.67 | 0.00 | 0.12 | -0.32 | 2.478 | 0.389 | 19.73 | 19.0 |
| 5.1 | 6.14 | 6.16 | 6.78 | 0.82 | 0.35 | 0.05 | 1.54 | 1.43 | 1.22 | -0.01 | 0.21 | 0.18 | 2.537 | 0.276 | 14.24 | 19.3 |
| 5.2 | 7.44 | 6.95 | 7.36 | 1.20 | 0.02 | -0.31 | 1.85 | 2.04 | 1.76 | 0.37 | 0.18 | 0.39 | 2.715 | 0.347 | 18.29 | 21.9 |
| 5.3 | 7.82 | 7.31 | 7.21 | 0.75 | 0.29 | -0.19 | 2.81 | 2.06 | 2.15 | 0.91 | 0.11 | -0.08 | 2.761 | 0.424 | 22.75 | 22.8 |
| 5.4 | 7.59 | 7.59 | 8.18 | 0.43 | 0.33 | -0.19 | 3.77 | 2.35 | 2.45 | 0.85 | 0.70 | 0.23 | 2.835 | 0.504 | 27.57 | 24.3 |
| 5.5 | 7.67 | 7.95 | 8.30 | 0.21 | 0.63 | -0.12 | 3.73 | 3.14 | 2.69 | 0.88 | 0.67 | 0.14 | 2.877 | 0.554 | 30.86 | 25.0 |
| 5.6 | 8.36 | 8.43 | 8.45 | 0.20 | 0.26 | -0.10 | 3.99 | 3.95 | 3.15 | 0.89 | 1.18 | 0.24 | 2.967 | 0.623 | 35.35 | 26.5 |
| 5.7 | 6.93 | 8.32 | 8.14 | -0.40 | -0.90 | -0.42 | 4.77 | 4.54 | 4.33 | 0.78 | 0.51 | -0.40 | 2.900 | 0.784 | 45.29 | 26.9 |
| 5.8 | 6.82 | 7.96 | 8.20 | -0.27 | -0.81 | -0.10 | 4.51 | 4.59 | 3.57 | 0.26 | 0.56 | 0.23 | 2.864 | 0.737 | 43.32 | 26.2 |
| 5.9 | 7.24 | 8.27 | 9.11 | -0.50 | -0.82 | -0.43 | 4.73 | 5.83 | 4.38 | 0.73 | 0.30 | 0.04 | 2.984 | 0.834 | 49.88 | 28.1 |
| 6.0 | 7.98 | 8.96 | 9.70 | -0.50 | -0.86 | -0.26 | 5.10 | 7.29 | 5.26 | 0.39 | -0.02 | -0.41 | 3.125 | 0.941 | 57.24 | 30.2 |
| 6.1 | 8.01 | 9.63 | 9.82 | 0.01 | -0.61 | 0.44 | 7.03 | 8.85 | 6.91 | 0.39 | 0.86 | 0.58 | 3.244 | 1.170 | 72.36 | 33.1 |
| 6.2 | 8.13 | 4.22 | 10.18 | -2.19 | -2.06 | -2.41 | 7.43 | 10.03 | 8.17 | 0.35 | 0.70 | 0.77 | 3.073 | 1.390 | 87.35 | 35.8 |
| 6.3 | 8.32 | 5.93 | 8.83 | -0.83 | -1.50 | -1.14 | 10.06 | 9.19 | 10.25 | -0.57 | -1.13 | -1.50 | 3.176 | 1.548 | 98.83 | 35.7 |
| 6.4 | 4.58 | 4.82 | 6.39 | 0.66 | 0.13 | -0.22 | 12.04 | 8.63 | 11.87 | -0.66 | -1.29 | -0.32 | 2.943 | 1.843 | 119.54 | 37.6 |
| 6.5 | 4.14 | 5.08 | 5.45 | 0.74 | -0.34 | 0.48 | 9.92 | 9.64 | 11.69 | 0.23 | 0.48 | -1.00 | 2.864 | 1.819 | 119.86 | 37.2 |
| 6.6 | 3.40 | 2.79 | 4.09 | -0.23 | -1.73 | -1.20 | 9.80 | 9.75 | 11.07 | 0.49 | 0.08 | -0.31 | 2.664 | 1.916 | 128.15 | 38.1 |
| 6.7 | -1.60 | 0.03 | 1.77 | 0.25 | -1.82 | -1.44 | 12.18 | 11.46 | 11.68 | 0.87 | -0.71 | -1.67 | 2.433 | 2.419 | 164.29 | 45.5 |
| 6.8 | -2.02 | -1.02 | 0.87 | -0.53 | -0.88 | 0.16 | 7.17 | 7.65 | 11.51 | 0.46 | -1.33 | -1.59 | 2.010 | 2.183 | 150.48 | 42.7 |
| 6.9 | -0.95 | -1.31 | -0.71 | -0.20 | -0.60 | 1.21 | 6.73 | 7.68 | 8.87 | 1.14 | -1.56 | -1.42 | 1.848 | 2.099 | 146.78 | 40.7 |
| 7.0 | -0.23 | -1.20 | 0.49 | -0.92 | 0.30 | 0.69 | 6.26 | 6.50 | 9.01 | 0.53 | -0.92 | -0.93 | 1.864 | 1.947 | 138.14 | 37.6 |
| 7.1 | -0.06 | -0.57 | -0.56 | -0.86 | 0.00 | 1.24 | 6.24 | 6.72 | 8.45 | -0.02 | -0.35 | -0.06 | 1.837 | 1.942 | 139.75 | 37.9 |
| 7.2 | -0.54 | -0.95 | -1.86 | -0.83 | -0.24 | 1.36 | 6.23 | 5.36 | 7.52 | -0.05 | -1.05 | 0.03 | 1.636 | 1.947 | 142.05 | 39.2 |
| 7.3 | -0.98 | -0.78 | -1.19 | -0.82 | 0.21 | 0.64 | 6.07 | 5.80 | 7.12 | -0.47 | -1.28 | 0.89 | 1.646 | 1.922 | 142.20 | 38.7 |
| 7.4 | -0.55 | -1.01 | -0.92 | -0.41 | 0.30 | 0.26 | 5.60 | 4.78 | 6.39 | -0.88 | -1.13 | 0.52 | 1.553 | 1.800 | 134.98 | 36.5 |
| 7.5 | -1.60 | -1.06 | -1.62 | 0.11 | 0.66 | -0.11 | 5.10 | 4.63 | 6.09 | -0.51 | -0.76 | -0.05 | 1.421 | 1.857 | 141.13 | 38.5 |
| 7.6 | -1.62 | -0.89 | -1.51 | 0.21 | 0.80 | 0.30 | 4.76 | 4.06 | 6.02 | -0.37 | -0.45 | 0.34 | 1.376 | 1.799 | 138.54 | 37.6 |
| 7.7 | -1.83 | -1.26 | -2.10 | 0.02 | 0.55 | -0.18 | 4.05 | 4.26 | 5.29 | -0.05 | -0.28 | 0.06 | 1.249 | 1.814 | 141.60 | 39.9 |
| 7.8 | -1.94 | -1.50 | -2.05 | -0.11 | 0.58 | -0.05 | 3.21 | 3.42 | 5.08 | 0.09 | -0.11 | -0.20 | 1.114 | 1.752 | 138.49 | 40.9 |
| 7.9 | -1.31 | -1.01 | -2.15 | -0.13 | 0.38 | 0.24 | 2.93 | 2.83 | 4.06 | -0.08 | -0.33 | -0.28 | 1.027 | 1.595 | 127.69 | 37.6 |
| 8.0 | -1.20 | -0.46 | -1.82 | -0.34 | 0.45 | 0.03 | 2.74 | 2.77 | 3.94 | -0.19 | -0.04 | -0.22 | 1.048 | 1.502 | 121.78 | 34.7 |
| 8.1 | -0.88 | -0.68 | -1.84 | -0.27 | 0.43 | 0.24 | 2.25 | 3.02 | 3.44 | -0.27 | 0.00 | 0.02 | 0.996 | 1.458 | 119.69 | 34.7 |
| 8.2 | -0.77 | -0.67 | -1.57 | -0.08 | 0.17 | 0.14 | 2.18 | 2.38 | 3.08 | -0.34 | -0.01 | 0.11 | 0.931 | 1.368 | 113.66 | 33.4 |
| 8.3 | -0.53 | -0.32 | -1.22 | 0.03 | 0.30 | -0.03 | 1.93 | 2.15 | 2.57 | -0.30 | -0.15 | -0.10 | 0.903 | 1.227 | 103.20 | 29.3 |
| 8.4 | -0.47 | -0.35 | -1.15 | 0.08 | 0.28 | 0.13 | 1.70 | 2.22 | 2.51 | -0.36 | 0.04 | -0.17 | 0.890 | 1.203 | 102.43 | 28.8 |
| 8.5 | -0.05 | -0.13 | -1.12 | 0.09 | 0.08 | 0.12 | 1.45 | 1.65 | 2.36 | -0.14 | 0.00 | -0.08 | 0.847 | 1.074 | 92.51 | 24.9 |
| 8.6 | 0.13 | 0.27 | -0.85 | 0.06 | 0.01 | 0.21 | 1.44 | 1.61 | 2.03 | -0.15 | 0.00 | -0.03 | 0.881 | 0.961 | 83.72 | 20.9 |
| 8.7 | 0.35 | 0.48 | -0.60 | 0.04 | 0.03 | 0.18 | 1.41 | 1.82 | 1.85 | -0.25 | -0.21 | -0.05 | 0.942 | 0.900 | 79.32 | 18.3 |
| 8.8 | 0.41 | 0.30 | -0.61 | 0.08 | 0.10 | 0.25 | 1.29 | 1.79 | 1.55 | -0.21 | -0.25 | -0.08 | 0.888 | 0.869 | 77.50 | 18.5 |
| 8.9 | 0.77 | 0.39 | -0.41 | 0.17 | 0.12 | 0.22 | 1.27 | 1.17 | 1.42 | -0.15 | -0.22 | 0.10 | 0.883 | 0.729 | 65.73 | 15.0 |
| 9.0 | 0.56 | 0.68 | -0.05 | 0.14 | 0.31 | 0.19 | 1.51 | 1.28 | 1.42 | -0.04 | -0.37 | 0.07 | 0.962 | 0.729 | 66.50 | 12.8 |
| 9.1 | 0.60 | 0.77 | 0.00 | 0.06 | 0.23 | 0.21 | 1.06 | 1.40 | 1.20 | -0.15 | -0.16 | 0.02 | 0.938 | 0.651 | 60.04 | 11.6 |
| 9.2 | 0.92 | 0.78 | 0.26 | 0.14 | 0.31 | 0.11 | 0.91 | 1.17 | 1.23 | -0.03 | -0.22 | 0.10 | 0.985 | 0.561 | 52.27 | 8.5 |
| 9.3 | 1.08 | 1.06 | 0.37 | 0.03 | 0.33 | 0.08 | 0.90 | 0.87 | 1.02 | -0.01 | -0.10 | 0.03 | 1.020 | 0.454 | 42.81 | 6.5 |
| 9.4 | 1.40 | 1.50 | 0.59 | -0.10 | 0.33 | 0.13 | 0.80 | 0.83 | 0.79 | -0.09 | -0.10 | 0.04 | 1.136 | 0.355 | 33.80 | 4.7 |
| 9.5 | 1.56 | 1.73 | 0.78 | 0.01 | 0.34 | 0.10 | 0.83 | 1.05 | 0.86 | -0.27 | 0.00 | 0.13 | 1.222 | 0.373 | 35.89 | 4.7 |
| 9.6 | 1.65 | 1.88 | 1.06 | 0.05 | 0.30 | -0.01 | 0.93 | 1.20 | 0.90 | -0.22 | -0.03 | 0.05 | 1.296 | 0.390 | 37.98 | 4.9 |
| 9.7 | 1.92 | 1.96 | 1.37 | 0.30 | 0.33 | -0.05 | 0.98 | 1.34 | 0.89 | -0.20 | 0.11 | -0.09 | 1.378 | 0.389 | 38.25 | 5.4 |
| 9.8 | 2.18 | 1.92 | 1.50 | 0.26 | 0.20 | 0.06 | 0.97 | 1.50 | 0.94 | -0.02 | 0.10 | -0.06 | 1.423 | 0.399 | 39.60 | 5.8 |
| 9.9 | 2.07 | 2.03 | 1.56 | 0.15 | 0.12 | 0.17 | 1.11 | 1.34 | 0.88 | 0.05 | 0.05 | -0.02 | 1.429 | 0.388 | 38.96 | 5.6 |
| 10.0 | 2.27 | 2.08 | 1.87 | 0.22 | 0.16 | 0.14 | 1.08 | 1.54 | 0.95 | -0.12 | -0.06 | -0.09 | 1.494 | 0.398 | 40.31 | 6.5 |
| 10.1 | 2.55 | 2.20 | 2.15 | 0.18 | 0.25 | 0.15 | 0.90 | 1.45 | 0.90 | 0.05 | -0.04 | -0.04 | 1.557 | 0.348 | 35.65 | 6.6 |
| 10.2 | 2.90 | 2.27 | 2.30 | 0.21 | 0.19 | 0.22 | 0.99 | 1.27 | 1.10 | 0.14 | 0.01 | 0.03 | 1.616 | 0.346 | 35.79 | 7.2 |
| 10.3 | 3.11 | 2.53 | 2.56 | -0.02 | 0.19 | 0.23 | 1.37 | 1.11 | 1.23 | 0.17 | 0.04 | 0.03 | 1.694 | 0.366 | 38.18 | 8.3 |
| 10.4 | 3.17 | 2.92 | 2.63 | 0.10 | 0.22 | 0.13 | 1.63 | 1.34 | 1.35 | 0.02 | 0.01 | 0.17 | 1.754 | 0.412 | 43.38 | 9.5 |
| 10.5 | 3.39 | 3.11 | 2.94 | 0.08 | 0.21 | 0.10 | 1.67 | 1.49 | 1.65 | 0.13 | 0.10 | 0.05 | 1.827 | 0.439 | 46.71 | 10.7 |
| 10.6 | 3.30 | 3.25 | 3.04 | -0.05 | 0.11 | 0.23 | 2.03 | 1.72 | 1.91 | 0.11 | 0.03 | 0.08 | 1.859 | 0.508 | 54.57 | 11.8 |
| 10.7 | 3.29 | 3.31 | 3.08 | 0.09 | 0.18 | 0.12 | 2.15 | 2.03 | 2.23 | 0.17 | -0.01 | 0.18 | 1.884 | 0.567 | 61.53 | 12.8 |
| 10.8 | 3.33 | 3.32 | 2.74 | -0.18 | 0.31 | 0.05 | 2.24 | 1.82 | 2.40 | 0.10 | 0.06 | 0.13 | 1.861 | 0.579 | 63.34 | 12.8 |
| 10.9 | 3.50 | 3.96 | 2.95 | -0.05 | 0.27 | 0.14 | 2.42 | 2.25 | 2.53 | -0.01 | 0.04 | 0.02 | 1.961 | 0.612 | 67.58 | 14.3 |
| 11.0 | 3.50 | 3.60 | 2.97 | 0.04 | 0.28 | 0.00 | 2.61 | 3.00 | 2.73 | -0.05 | 0.19 | 0.10 | 1.964 | 0.708 | 78.91 | 15.4 |
| 11.1 | 3.70 | 3.70 | 3.00 | -0.06 | 0.22 | 0.09 | 2.90 | 3.05 | 2.98 | 0.11 | 0.11 | 0.13 | 2.004 | 0.743 | 83.54 | 16.3 |
| 11.2 | 3.89 | 3.70 | 2.79 | -0.08 | 0.24 | -0.09 | 3.03 | 3.28 | 3.08 | 0.04 | 0.24 | 0.07 | 2.015 | 0.776 | 88.10 | 16.9 |
| 11.3 | 4.18 | 3.94 | 3.14 | -0.20 | 0.09 | 0.01 | 3.48 | 3.51 | 3.21 | -0.07 | 0.16 | -0.02 | 2.100 | 0.809 | 92.67 | 18.2 |
| 11.4 | 3.90 | 3.46 | 2.99 | 0.21 | 0.09 | 0.35 | 5.14 | 4.93 | 4.00 | -0.36 | 0.41 | -0.12 | 2.153 | 1.088 | 125.77 | 22.5 |
| 11.5 | 3.07 | 2.40 | 2.51 | 0.27 | -0.06 | 0.51 | 4.55 | 4.34 | 3.83 | -0.23 | -0.18 | 0.03 | 1.958 | 1.083 | 126.18 | 21.2 |
| 11.6 | 2.63 | 2.60 | 2.46 | 0.07 | 0.40 | 0.16 | 4.80 | 3.94 | 3.71 | 0.14 | 0.18 | 0.45 | 1.929 | 1.075 | 126.42 | 20.6 |
| 11.7 | 1.69 | 2.67 | 2.49 | 0.01 | 0.19 | 0.29 | 5.12 | 4.76 | 5.01 | 0.20 | 0.20 | 0.46 | 1.969 | 1.261 | 149.52 | 24.4 |
| 11.8 | 1.80 | 2.42 | 1.35 | -0.18 | 0.24 | -0.03 | 5.00 | 5.67 | 5.33 | 0.08 | 0.30 | 0.18 | 1.938 | 1.376 | 164.60 | 26.4 |
| 11.9 | 1.29 | 1.44 | 0.58 | -0.35 | -0.03 | -0.40 | 4.44 | 5.14 | 3.95 | -0.28 | 0.26 | 0.29 | 1.695 | 1.331 | 160.48 | 25.1 |
| 12.0 | 1.49 | 1.25 | 0.92 | -0.04 | 0.05 | -0.28 | 4.40 | 4.53 | 3.61 | -0.27 | 0.22 | 0.08 | 1.670 | 1.252 | 152.31 | 23.2 |
| 12.1 | 1.96 | 1.42 | 0.99 | 0.03 | 0.13 | 0.03 | 4.60 | 4.41 | 3.63 | -0.47 | 0.28 | 0.24 | 1.719 | 1.225 | 150.29 | 22.7 |
| 12.2 | 0.84 | 1.20 | 0.88 | 0.33 | -0.14 | -0.28 | 4.69 | 4.95 | 3.55 | -0.34 | 0.38 | 0.00 | 1.655 | 1.329 | 164.32 | 24.7 |
| 12.3 | 1.22 | 0.75 | 0.99 | 0.35 | -0.03 | -0.10 | 4.87 | 4.52 | 3.71 | -0.21 | 0.38 | 0.02 | 1.653 | 1.321 | 164.70 | 24.6 |
| 12.4 | 0.39 | 0.98 | 1.11 | 0.54 | -0.25 | -0.11 | 4.48 | 4.46 | 3.39 | -0.01 | 0.31 | 0.13 | 1.584 | 1.298 | 163.08 | 24.3 |
| 12.5 | 0.06 | 0.81 | 1.15 | 0.43 | -0.50 | -0.18 | 4.65 | 4.43 | 3.79 | 0.40 | 0.14 | 0.10 | 1.584 | 1.355 | 171.63 | 25.8 |
| 12.6 | -0.11 | 0.08 | 0.71 | -0.05 | -0.03 | -0.01 | 4.21 | 4.41 | 3.71 | 0.36 | -0.27 | -0.10 | 1.474 | 1.394 | 178.07 | 26.8 |
| 12.7 | -0.05 | 0.20 | 0.64 | -0.09 | -0.06 | -0.03 | 3.86 | 4.33 | 3.71 | 0.13 | 0.08 | 0.01 | 1.455 | 1.363 | 175.40 | 26.2 |
| 12.8 | 0.17 | -0.22 | 0.77 | -0.11 | -0.13 | 0.00 | 3.68 | 3.92 | 3.75 | -0.01 | 0.01 | -0.04 | 1.420 | 1.332 | 172.77 | 25.7 |
| 12.9 | 0.04 | -0.25 | 0.34 | 0.19 | -0.10 | 0.07 | 3.88 | 3.86 | 3.89 | 0.05 | -0.10 | 0.10 | 1.400 | 1.384 | 181.00 | 27.2 |
| 13.0 | -0.12 | -0.38 | 0.28 | 0.01 | -0.09 | 0.00 | 3.77 | 3.69 | 3.46 | 0.00 | -0.13 | 0.10 | 1.336 | 1.362 | 179.48 | 26.9 |
| 13.5 | -0.34 | -0.35 | -0.54 | 0.00 | -0.05 | -0.03 | 3.00 | 3.45 | 3.53 | 0.23 | -0.02 | 0.07 | 1.213 | 1.372 | 187.72 | 28.4 |
| 14.0 | -0.38 | -0.52 | -0.43 | -0.09 | 0.05 | -0.10 | 2.60 | 2.86 | 2.67 | -0.03 | 0.21 | -0.06 | 1.073 | 1.263 | 179.21 | 27.2 |
| 14.5 | -0.26 | -0.42 | -0.32 | -0.12 | 0.00 | 0.05 | 2.29 | 2.42 | 2.42 | 0.04 | 0.03 | -0.13 | 1.016 | 1.169 | 171.83 | 25.1 |
| 15.0 | -0.38 | -0.38 | -0.45 | 0.02 | 0.09 | 0.03 | 2.33 | 2.27 | 2.23 | 0.04 | 0.03 | -0.11 | 0.975 | 1.165 | 177.17 | 25.8 |
| 15.5 | -0.27 | -0.56 | -0.36 | -0.08 | 0.05 | -0.06 | 2.09 | 2.11 | 2.11 | 0.00 | -0.02 | -0.09 | 0.935 | 1.127 | 177.10 | 25.5 |
| 16.0 | -0.35 | -0.49 | -0.41 | -0.05 | 0.01 | 0.07 | 1.69 | 1.67 | 1.83 | -0.01 | -0.03 | 0.01 | 0.826 | 1.049 | 170.14 | 25.5 |
| 16.5 | -0.44 | -0.34 | -0.43 | -0.01 | 0.03 | -0.08 | 1.81 | 1.69 | 1.69 | 0.01 | 0.03 | 0.02 | 0.828 | 1.045 | 174.68 | 25.3 |
| 17.0 | -0.35 | -0.47 | -0.34 | 0.01 | 0.04 | -0.05 | 1.51 | 1.42 | 1.50 | -0.09 | 0.03 | -0.05 | 0.754 | 0.978 | 168.59 | 25.3 |
| 17.5 | -0.43 | -0.39 | -0.37 | 0.06 | -0.07 | -0.03 | 1.46 | 1.24 | 1.46 | 0.01 | -0.02 | -0.01 | 0.722 | 0.959 | 170.07 | 25.7 |
| 18.0 | -0.36 | -0.39 | -0.35 | 0.04 | -0.09 | 0.01 | 1.22 | 1.27 | 1.27 | -0.04 | 0.00 | -0.04 | 0.686 | 0.915 | 166.88 | 25.4 |
| 18.5 | -0.28 | -0.28 | -0.34 | -0.03 | -0.01 | 0.05 | 1.03 | 1.11 | 1.08 | -0.03 | 0.02 | -0.02 | 0.638 | 0.840 | 157.59 | 24.7 |
| 19.0 | -0.22 | -0.21 | -0.28 | -0.02 | -0.03 | 0.02 | 0.97 | 0.91 | 0.97 | -0.01 | -0.02 | 0.06 | 0.609 | 0.778 | 149.88 | 23.8 |
| 19.5 | -0.19 | -0.21 | -0.22 | 0.02 | -0.01 | 0.00 | 0.84 | 0.81 | 0.84 | -0.01 | -0.01 | 0.03 | 0.569 | 0.730 | 144.24 | 24.0 |
| 20.0 | -0.14 | -0.11 | -0.08 | -0.01 | 0.04 | 0.00 | 0.76 | 0.73 | 0.73 | -0.05 | -0.04 | 0.02 | 0.566 | 0.656 | 133.04 | 21.5 |
| 20.5 | 0.01 | 0.01 | 0.00 | 0.02 | 0.04 | 0.00 | 0.65 | 0.65 | 0.65 | 0.00 | -0.04 | 0.01 | 0.571 | 0.566 | 117.62 | 18.1 |
| 21.0 | 0.18 | 0.13 | 0.16 | 0.01 | 0.03 | 0.00 | 0.66 | 0.68 | 0.66 | 0.02 | 0.02 | 0.02 | 0.649 | 0.513 | 109.20 | 13.0 |
| 21.5 | 0.21 | 0.21 | 0.23 | 0.02 | -0.04 | 0.02 | 0.90 | 1.11 | 0.97 | -0.02 | 0.18 | 0.07 | 0.784 | 0.631 | 137.61 | 12.5 |
| 22.0 | 0.06 | -0.10 | 0.06 | 0.01 | -0.06 | 0.01 | 1.09 | 1.09 | 1.03 | -0.03 | 0.02 | -0.06 | 0.734 | 0.730 | 162.76 | 17.1 |
| 22.5 | -0.26 | -0.19 | -0.27 | 0.00 | -0.10 | 0.05 | 0.84 | 0.85 | 0.99 | -0.01 | 0.01 | 0.02 | 0.585 | 0.765 | 174.35 | 24.4 |
| 23.0 | -0.36 | -0.38 | -0.35 | -0.02 | 0.08 | -0.03 | 0.57 | 0.60 | 0.56 | -0.01 | 0.00 | 0.01 | 0.400 | 0.722 | 168.24 | 35.5 |
| 23.5 | -0.17 | -0.17 | -0.14 | 0.00 | -0.01 | 0.00 | 0.36 | 0.33 | 0.34 | -0.02 | 0.02 | -0.01 | 0.331 | 0.519 | 123.66 | 35.2 |
| 24.0 | -0.05 | -0.04 | -0.01 | 0.01 | 0.00 | 0.00 | 0.34 | 0.31 | 0.33 | 0.01 | 0.00 | -0.01 | 0.384 | 0.426 | 103.53 | 26.7 |
| 24.5 | 0.02 | 0.04 | 0.04 | -0.01 | 0.00 | 0.00 | 0.28 | 0.29 | 0.27 | 0.00 | 0.01 | 0.00 | 0.397 | 0.352 | 87.50 | 23.5 |
| 25.0 | 0.10 | 0.12 | 0.13 | 0.00 | 0.00 | 0.00 | 0.25 | 0.25 | 0.25 | 0.00 | 0.00 | 0.01 | 0.443 | 0.281 | 71.13 | 18.0 |

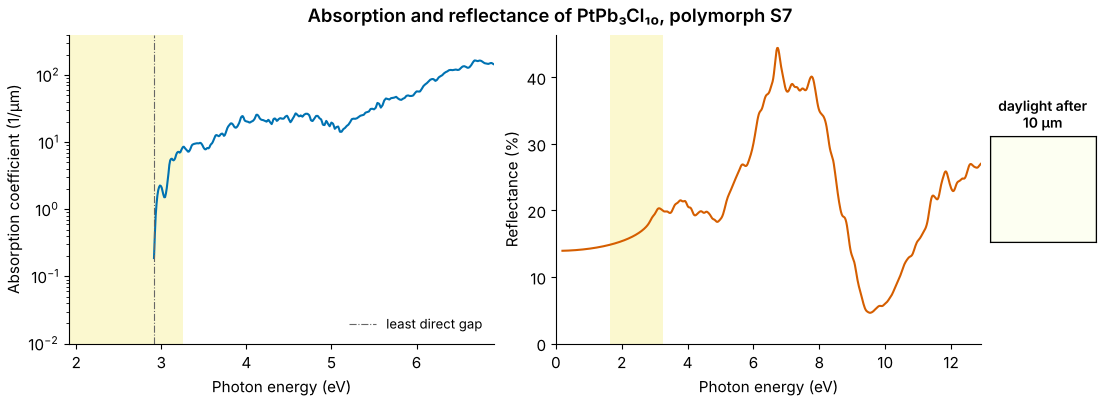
The absorption coefficient of the mean permittivity (left), and the reflectance face on as a mean over polarisations, smoothed by 0.05 eV (middle), moved up by 0.85 eV to HSE06's gap. Yellow marks the visible range. The square is the colour of daylight after 10 µm of the crystal, with no loss to reflection.

Daylight that has passed 10 µm of the crystal has the CIELAB coordinates L* 100, a* -4, b* 6, which is pale yellow-green. With no shift it has L* 48, a* 86, b* 82, which is red. Daylight and the eye are the CIE's standards, D65 and the observer of 1931.

These are the most prominent peaks of the mean ε₂ between bands below 13 eV, after smoothing by 0.1 eV. The shares are those of the transitions within 0.25 eV of each, by the shells on which they start and end.

| Energy (eV) | ε₂ | Largest shares |
| --- | --- | --- |
| 4.04 | 2.63 | Cl p → Pt d 49% and Cl p → Cl p 30% |
| 6.62 | 11.07 | Cl p → Pb p 40%, Cl p → Cl p 18% and Cl p → Pt d 14% |
| 11.78 | 4.83 | Cl p → Cl p 19%, Cl p → Pt s 19% and Cl p → Pb d 9% |


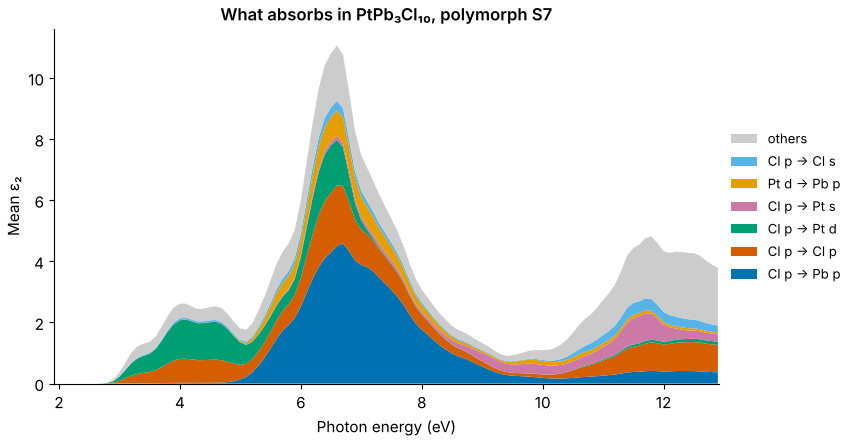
The mean ε₂, moved up by 0.85 eV to HSE06's gap, smoothed by 0.1 eV and split by the shells on which its transitions start and end. The shares are those at the coarser mesh's points, by the states' weights in the atoms' spheres.

#### Energy loss and films

A fast electron loses energy in proportion to −Im(1/ε), which peaks at a plasmon, where ε₁ passes through zero. A peak at which ε₁ stays far from zero comes from transitions between bands, and the main plasmon can lie above the range shown. Local fields, which are left out, move such peaks, and transitions above 30 eV count here only by their static part. The curve is highest near the end of its range, and isn't reliable there, since local fields can damp such a rise strongly and the calculated bands are running out.

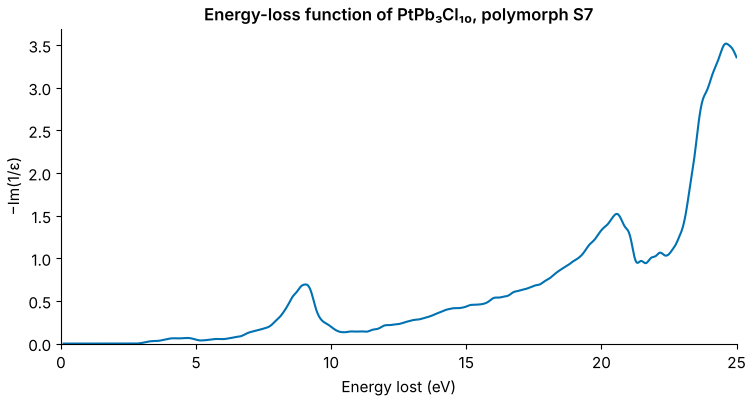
The loss function of the mean permittivity, as fast electrons would see it at small angles, moved up by 0.85 eV to HSE06's gap, smoothed by 0.1 eV.

| Peak (eV) | −Im(1/ε) | ε₁ there | ε₂ there |
| --- | --- | --- | --- |
| 9.06 | 0.69 | 0.42 | 1.27 |
| 20.56 | 1.52 | 0.05 | 0.65 |

A free-standing film of thickness d passes the share |(1 − r²) e^(iδ) / (1 − r² e^(2iδ))|² of the light, with r = (√ε − 1)/(√ε + 1) and δ = 2π √ε d/λ. The table gives it in %, for the mean permittivity.

| Wavelength (nm) | 50 nm | 200 nm | 1000 nm |
| --- | --- | --- | --- |
| 193 | 0.1 | 0.0 | 0.0 |
| 248 | 28.9 | 1.3 | 0.0 |
| 355 | 41.8 | 12.6 | 0.0 |
| 405 | 46.8 | 35.1 | 9.9 |
| 486 | 50.9 | 98.7 | 77.2 |
| 589 | 56.3 | 54.4 | 80.7 |
| 656 | 60.0 | 57.2 | 97.6 |
| 1064 | 77.4 | 83.9 | 82.4 |
| 1550 | 87.5 | 57.8 | 85.6 |
| 2500 | 94.7 | 62.3 | 73.4 |

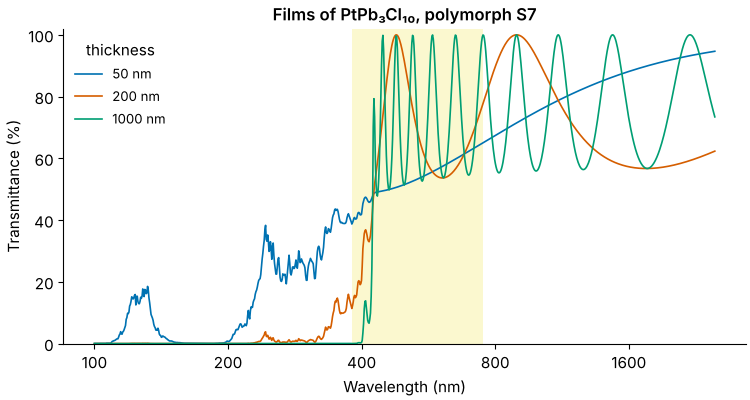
The transmittance of free-standing films of fine grains, with their interference fringes, moved up by 0.85 eV to HSE06's gap. Yellow marks the visible range.

#### Refractive index

Under the gap the principal indices are the roots of the tensor's eigenvalues, and the birefringence is the greatest less the least. The lattice's part, which lowers the index in the infrared, is left out.

| Wavelength (nm) | Least | Middle | Greatest | Mean | Birefringence |
| --- | --- | --- | --- | --- | --- |
| 486 | 2.358 | 2.394 | 2.402 | 2.385 | 0.044 |
| 589 | 2.282 | 2.312 | 2.319 | 2.304 | 0.037 |
| 656 | 2.257 | 2.284 | 2.293 | 2.278 | 0.036 |
| 1064 | 2.202 | 2.225 | 2.236 | 2.221 | 0.034 |
| 1550 | 2.187 | 2.208 | 2.220 | 2.205 | 0.033 |
| 2500 | 2.178 | 2.199 | 2.212 | 2.196 | 0.033 |
| 5000 | 2.175 | 2.195 | 2.208 | 2.192 | 0.033 |

The Abbe number is (n₅₈₉ − 1)/(n₄₈₆ − n₆₅₆) = 1.3044/0.10641 = 12. Infrared phonons and excitons, which are missing, would both lower it.

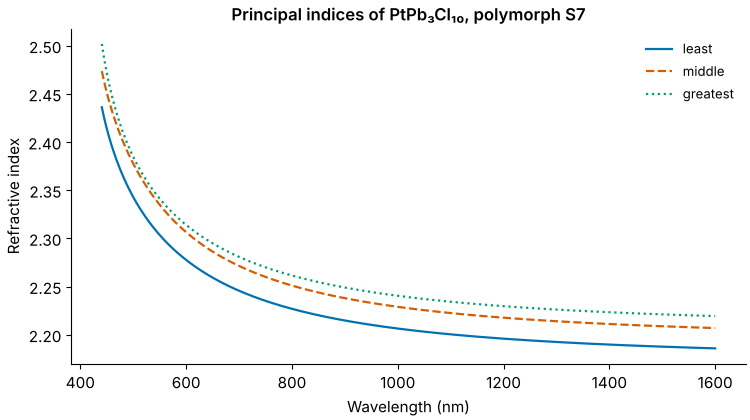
The three principal refractive indices where the crystal doesn't absorb by direct transitions, moved up by 0.85 eV to HSE06's gap. The lattice's part is left out.

Up to 2.19 eV the mean permittivity fits Sellmeier's form n² = 2.9688 + 1.8331 λ²/(λ² − 0.07535), with λ in µm, and misses by 3.8e-04 as a root mean square. From it come the group index, n − λ dn/dλ, and the dispersion of the group velocity, λ³/(2πc²) d²n/dλ². The lattice's part, which turns the dispersion negative in the infrared, is left out.

| Wavelength (nm) | Index | Group index | Dispersion (fs²/mm) |
| --- | --- | --- | --- |
| 589 | 2.304 | 2.586 | 1173 |
| 656 | 2.278 | 2.485 | 904 |
| 1064 | 2.221 | 2.284 | 387 |
| 1550 | 2.205 | 2.233 | 238 |
| 2500 | 2.196 | 2.207 | 139 |

#### Excitons

The gap is indirect, so this is the exciton between the two band edges, and not the one that light makes directly. The band structure's run gave the edges' curvatures along x, y and z, as inverse masses in units of the free electron's: 0.147, 0.136, 0.766 for holes and 0.157, 0.514, 0.231 for electrons. Their means are 0.350 and 0.301, so the reduced mass is μ = 1/(0.350 + 0.301) = 1.538. With the electronic permittivity ε = 4.80, the hydrogen model binds an exciton by 13.606 eV × μ/ε² = 907 meV, at a radius of 0.529 Å × ε/μ = 1.7 Å. That radius is under 8 Å, the least at which the model is trusted here, so the number only says that the exciton is tightly bound.

#### As a solar absorber

A film of thickness d with a mirror behind it absorbs the share 1 − exp(−2αd) of each energy in the standard spectrum AM1.5G (ASTM G173, 1000 W/m²), which gives its short-circuit current J. Its dark current is taken as the emission of a perfect absorber with its gap of 2.8863 eV, without spin–orbit coupling, at 300 K: J₀ = 2πq (kT)³ (x² + 2x + 2) exp(−x)/(h³c²) = 1.13e-42 mA/cm², with q the electron's charge and x the gap over kT. So a weak edge lowers the current, and isn't allowed to raise the open-circuit voltage, V = kT ln(J/J₀ + 1)/q. The efficiency is the greatest power on the diode's curve, J × V × the fill factor, over the sunlight's. All the sunlight above the gap would give 2.5 mA/cm² and 6.0%, which is Shockley and Queisser's limit. Defects, reflection and transport are left out.

| Thickness (nm) | J (mA/cm²) | Share of the light above the gap (%) | V (V) | Fill factor | Efficiency (%) |
| --- | --- | --- | --- | --- | --- |
| 50 | 0.96 | 38 | 2.496 | 0.943 | 2.3 |
| 100 | 1.41 | 56 | 2.506 | 0.943 | 3.3 |
| 200 | 1.80 | 72 | 2.512 | 0.943 | 4.3 |
| 500 | 2.15 | 85 | 2.517 | 0.943 | 5.1 |
| 1000 | 2.28 | 91 | 2.518 | 0.943 | 5.4 |
| 2000 | 2.33 | 93 | 2.519 | 0.943 | 5.5 |
| 5000 | 2.36 | 94 | 2.519 | 0.943 | 5.6 |

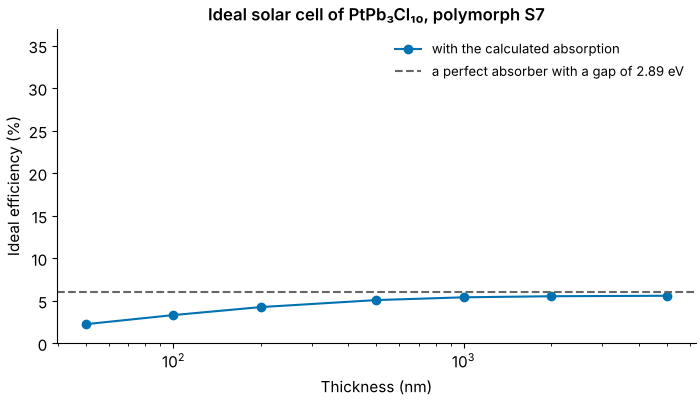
An ideal solar cell's efficiency against the film's thickness, with two passes of the light and a perfect absorber's dark current.

#### Error bars

Each value was found again from the coarser mesh's spectrum, and with the gap raised by its own error bar. Its error bar is the root of the sum of the two changes' squares. That covers the sampling of the Brillouin zone alone. The last column has each value with r²SCAN+rVV10's own gap, and so shows how much it hangs on the functional. Neither covers excitons, local fields or the lattice's motion.

|  | Finer mesh | Coarser mesh | Gap raised by its error bar | ± | With no shift |
| --- | --- | --- | --- | --- | --- |
| Mean electronic permittivity after the shift | 4.802 | 4.804 | 4.788 | 0.013 | 5.335 |
| Least principal permittivity | 4.724 | 4.721 | 4.711 | 0.013 | 5.242 |
| Greatest principal permittivity | 4.869 | 4.872 | 4.855 | 0.014 | 5.409 |
| Mean index at 589 nm | 2.3044 | 2.3051 | 2.2995 | 0.0050 | – |
| Birefringence at 589 nm without local fields | 0.0366 | 0.0382 | 0.0364 | 0.0017 | – |
| Abbe number | 12.3 | 12.2 | 12.6 | 0.3 | – |
| Energy at which absorption first reaches 1 per µm (eV) | 2.939 | 2.944 | 2.964 | 0.026 | 2.100 |
| Absorption 0.5 eV above the least direct gap (1/µm) | 9.63 | 9.46 | 9.73 | 0.20 | 7.15 |
| Absorption 1 eV above the least direct gap (1/µm) | 19.20 | 22.32 | 19.26 | 3.12 | 14.75 |
| Ideal solar efficiency of a 500 nm film (%) | 5.09 | 5.06 | 4.80 | 0.29 | 19.20 |
| Ideal solar efficiency of a 2 µm film (%) | 5.54 | 5.43 | 5.24 | 0.32 | 20.75 |
| Solar limit of a perfect absorber with the same gap (%) | 5.99 | 5.99 | 5.71 | 0.28 | 21.99 |
| Reflectance at 589 nm (%) | 15.58 | 15.59 | 15.51 | 0.07 | 20.09 |

The error bar of HSE06's gaps is the 0.0247 eV between its two meshes, and covers the mesh alone.

#### Limits

The shift rests on HSE06. Another hybrid can give another gap, which the error bars don't cover.

The exciton's radius is too small for the hydrogen model, so its binding is only a rough size.

Local fields differ between the axes, so they can change the birefringence by far more than its error bar here. A self-consistent response to a field includes them, and this spectrum doesn't.

```

mean electronic permittivity after the shift: 4.80 + 0.07 = 4.87, not 4.80 (1% more)
mean index at 589 nm: 2.319, not 2.304 (0.7% more)
local fields are still left out, and the other values, tables and pictures keep the first bands
wall time: 479 s on 16 CPU cores (Intel(R) Xeon(R) Processor)
```

Further known sources of error: the limited number of empty bands.

## Carrier masses of PtPb3Cl10 (S7)

The bands are VASP's, in r²SCAN, with a Hubbard U where the polymorph has one.

The values are those of state S7, which stands for the polymorph.

### The bands

The cell, in Å, is the one relaxed in r²SCAN+rVV10, with 28 atoms. Tensors below are in its Cartesian frame, directions in square brackets are the nearest short multiples of its vectors, within 8°, and k-points are fractions of its reciprocal vectors.

```
    9.0391    -0.0147    -0.0087
   -1.7004     8.9470     0.0125
   -2.7864    -3.1003     8.7377
```

The density was found in r²SCAN without spin–orbit coupling, in VASP, with plane waves to 500 eV on a 3×3×3 mesh. rVV10, which serves the forces, is left out.

VASP printed these iterations, with the energy, its change and the residuals:

```
       N       E                     dE             d eps       ncg     rms          rms(c)
DAV:   1    -0.590750107577E+03   -0.59075E+03   -0.47512E+00  4788   0.125E+01    0.674E+00
DAV:   2    -0.590645565746E+03    0.10454E+00   -0.50419E-01  6912   0.485E+00    0.253E+00
DAV:   3    -0.590664207361E+03   -0.18642E-01   -0.17112E-01  5985   0.151E+00    0.151E+00
DAV:   4    -0.590665376220E+03   -0.11689E-02   -0.14933E-02  7182   0.523E-01    0.858E-01
DAV:   5    -0.590666415143E+03   -0.10389E-02   -0.50716E-03  5805   0.417E-01    0.268E-01
DAV:   6    -0.590666102731E+03    0.31241E-03   -0.88931E-04  5409   0.204E-01    0.145E-01
DAV:   7    -0.590666136134E+03   -0.33403E-04   -0.23075E-04  3834   0.514E-02    0.135E-01
DAV:   8    -0.590666147683E+03   -0.11549E-04   -0.42294E-05  2646   0.511E-02    0.727E-02
DAV:   9    -0.590666149622E+03   -0.19396E-05   -0.27295E-05  2646   0.391E-02
   1 F= -.59066615E+03 E0= -.59066615E+03  d E =-.659231E-87
```

Transport needs the bands' slopes within a few kT of each edge, which a uniform mesh smooths over where a valley is narrow. So the levels were found on a 6×6×6 mesh, and its spacing was then halved, up to three times, wherever a band bends sharply near an edge. That gave 126 distinct k-points, 112 of them on the uniform mesh. 26 valence and 4 conduction bands come within 1.2 eV of the edges, and BoltzTraP2 fitted each by a Fourier series that reaches 97 Å in real space. The density, the levels and the fit took 1078 s on 60 CPUs (Intel Xeon).

These are the levels in eV that VASP returned at those k-points, beginning with the nearest to either edge. V1 is the highest valence level and C1 the lowest conduction level.

| k | V3 | V2 | V1 | C1 | C2 | C3 |
| --- | --- | --- | --- | --- | --- | --- |
| (0, 0.5, 0.5) | 1.1576 | 1.2467 | 1.2846 | 3.3888 | 3.5574 | 3.6827 |
| (0.167, 0.5, 0.5) | 1.1913 | 1.2371 | 1.2906 | 3.3908 | 3.5547 | 3.6865 |
| (0.167, −0.167, 0.167) | 1.1532 | 1.2130 | 1.3473 | 3.4539 | 3.5949 | 3.6523 |
| (0.167, 0.5, −0.333) | 1.1886 | 1.2753 | 1.2966 | 3.3939 | 3.5586 | 3.6767 |
| (0.333, −0.167, 0.167) | 1.1739 | 1.2378 | 1.3424 | 3.4492 | 3.6000 | 3.6626 |
| (0.333, 0.5, 0.5) | 1.1847 | 1.2827 | 1.3001 | 3.3984 | 3.5566 | 3.6854 |
| (0.167, 0.333, −0.333) | 1.2001 | 1.2924 | 1.3077 | 3.3988 | 3.5730 | 3.6856 |
| (0, 0.5, 0.333) | 1.2019 | 1.2564 | 1.2908 | 3.3996 | 3.5646 | 3.6701 |
| (0, 0, 0) | 1.1765 | 1.2504 | 1.3389 | 3.4662 | 3.6004 | 3.6552 |
| (0.333, −0.333, 0.167) | 1.1439 | 1.2185 | 1.3388 | 3.4499 | 3.5758 | 3.6659 |
| (0.417, 0.5, 0.5) | 1.1830 | 1.2956 | 1.3135 | 3.4011 | 3.5609 | 3.6826 |
| (0.167, 0, 0) | 1.1746 | 1.2350 | 1.3380 | 3.4576 | 3.6084 | 3.6560 |
| (0.167, −0.333, 0.167) | 1.1713 | 1.2204 | 1.3377 | 3.4425 | 3.5760 | 3.6583 |
| (0.333, 0, 0.5) | 1.1999 | 1.2356 | 1.3374 | 3.5144 | 3.6238 | 3.6751 |
| (0.5, 0.5, 0.5) | 1.1789 | 1.3038 | 1.3167 | 3.4019 | 3.5631 | 3.6813 |
| (0.417, 0.5, −0.417) | 1.1736 | 1.2740 | 1.3340 | 3.4026 | 3.5621 | 3.6816 |
| (0.167, −0.167, 0) | 1.1708 | 1.2223 | 1.3364 | 3.4797 | 3.5979 | 3.6496 |
| (0.417, 0.417, −0.417) | 1.1957 | 1.2853 | 1.3295 | 3.4040 | 3.5658 | 3.6825 |
| (0.333, 0.5, −0.333) | 1.1687 | 1.2553 | 1.3348 | 3.4049 | 3.5608 | 3.6799 |
| (0.167, 0.333, −0.167) | 1.2455 | 1.2894 | 1.3116 | 3.4049 | 3.5710 | 3.6717 |
| (0.5, 0.417, −0.417) | 1.1951 | 1.2874 | 1.3223 | 3.4064 | 3.5673 | 3.6814 |
| (0.5, 0.5, 0.417) | 1.1805 | 1.2779 | 1.3256 | 3.4065 | 3.5642 | 3.6809 |
| (0.333, 0.333, 0) | 1.1917 | 1.2424 | 1.3325 | 3.4493 | 3.5813 | 3.6547 |
| (0.333, 0.333, −0.333) | 1.2083 | 1.2903 | 1.3315 | 3.4069 | 3.5753 | 3.6838 |
| (0.167, 0, 0.167) | 1.1673 | 1.2224 | 1.3320 | 3.4551 | 3.6163 | 3.6473 |
| (0.417, −0.417, 0.5) | 1.1787 | 1.2858 | 1.3172 | 3.4079 | 3.5676 | 3.6816 |
| (0, 0.333, −0.333) | 1.1888 | 1.2463 | 1.2987 | 3.4084 | 3.5694 | 3.6716 |
| (0.333, −0.167, 0) | 1.1397 | 1.2282 | 1.3301 | 3.4802 | 3.6001 | 3.6575 |
| (0.5, 0.333, −0.167) | 1.1881 | 1.2324 | 1.3292 | 3.4376 | 3.5744 | 3.6717 |
| (0.5, 0.417, 0.5) | 1.1879 | 1.2964 | 1.3169 | 3.4106 | 3.5701 | 3.6807 |
| (0.333, −0.167, −0.333) | 1.1366 | 1.2014 | 1.3264 | 3.5178 | 3.6153 | 3.6567 |
| (0.333, 0.333, −0.167) | 1.2265 | 1.2677 | 1.3263 | 3.4159 | 3.5724 | 3.6736 |
| (0.5, 0.167, 0) | 1.1862 | 1.2488 | 1.3262 | 3.4610 | 3.5957 | 3.6642 |
| (0.5, 0.333, 0) | 1.1558 | 1.2333 | 1.3260 | 3.4798 | 3.5833 | 3.6578 |
| (0.167, 0.5, 0.333) | 1.1571 | 1.2311 | 1.3088 | 3.4133 | 3.5653 | 3.6726 |
| (0, 0.167, 0) | 1.1942 | 1.2585 | 1.3251 | 3.4525 | 3.5943 | 3.6522 |
| (0.5, 0.167, 0.5) | 1.2162 | 1.2513 | 1.3243 | 3.4978 | 3.6308 | 3.6598 |
| (0.5, 0.5, 0.333) | 1.1829 | 1.2384 | 1.3242 | 3.4191 | 3.5676 | 3.6791 |
| (0.333, −0.167, 0.5) | 1.1805 | 1.2410 | 1.3236 | 3.4782 | 3.6180 | 3.6776 |
| (0.333, −0.333, −0.333) | 1.1226 | 1.2098 | 1.3233 | 3.4532 | 3.5882 | 3.6744 |
| (0.5, 0.333, −0.333) | 1.2261 | 1.2572 | 1.3232 | 3.4173 | 3.5777 | 3.6802 |
| (0.333, 0.333, 0.167) | 1.1866 | 1.2423 | 1.3231 | 3.4804 | 3.5920 | 3.6463 |
| (0.333, −0.333, 0) | 1.1619 | 1.2028 | 1.3230 | 3.4855 | 3.5960 | 3.6494 |
| (0.167, 0.5, −0.167) | 1.2044 | 1.2664 | 1.2995 | 3.4165 | 3.5639 | 3.6596 |
| (0.333, 0.5, 0.167) | 1.1665 | 1.2030 | 1.3222 | 3.4585 | 3.5843 | 3.6548 |
| (0, 0.167, −0.167) | 1.1928 | 1.2546 | 1.3221 | 3.4469 | 3.5926 | 3.6564 |
| (0.5, 0, 0.5) | 1.2112 | 1.2694 | 1.3218 | 3.5269 | 3.6375 | 3.6508 |
| (0.167, −0.333, 0.5) | 1.1608 | 1.2273 | 1.2656 | 3.4176 | 3.5729 | 3.6719 |
| (0, 0.333, 0.5) | 1.1572 | 1.2145 | 1.2821 | 3.4182 | 3.5770 | 3.6607 |
| (0.333, 0.167, 0.5) | 1.2226 | 1.2394 | 1.3209 | 3.4993 | 3.6233 | 3.6467 |
| (0, 0.5, 0.167) | 1.2350 | 1.2560 | 1.3004 | 3.4184 | 3.5702 | 3.6495 |
| (0, 0.333, −0.167) | 1.2232 | 1.2767 | 1.3061 | 3.4185 | 3.5741 | 3.6650 |
| (0.167, −0.333, 0.333) | 1.1423 | 1.1962 | 1.3200 | 3.4194 | 3.5658 | 3.6722 |
| (0.167, −0.333, 0) | 1.1723 | 1.2366 | 1.3199 | 3.4606 | 3.5880 | 3.6428 |
| (0.167, 0.333, 0.5) | 1.1946 | 1.2349 | 1.2984 | 3.4198 | 3.5831 | 3.6656 |
| (0.333, 0.5, 0) | 1.1607 | 1.2249 | 1.3194 | 3.4631 | 3.5862 | 3.6486 |
| (0.333, 0, −0.333) | 1.1891 | 1.2158 | 1.3191 | 3.5177 | 3.6311 | 3.6427 |
| (0.5, 0.333, 0.333) | 1.1778 | 1.2187 | 1.3189 | 3.4752 | 3.6044 | 3.6613 |
| (0.167, 0.167, −0.167) | 1.2154 | 1.2680 | 1.3188 | 3.4322 | 3.5976 | 3.6731 |
| (0.333, −0.333, 0.333) | 1.1971 | 1.2263 | 1.3165 | 3.4207 | 3.5715 | 3.6790 |
| (0.333, 0.5, −0.167) | 1.1902 | 1.2303 | 1.3178 | 3.4349 | 3.5709 | 3.6662 |
| (0.167, 0.333, 0.167) | 1.1962 | 1.2631 | 1.3177 | 3.4525 | 3.5917 | 3.6354 |
| (0.5, 0.333, 0.5) | 1.2018 | 1.2780 | 1.3177 | 3.4341 | 3.5889 | 3.6788 |
| (0.167, 0.5, 0.167) | 1.1761 | 1.2563 | 1.3176 | 3.4384 | 3.5818 | 3.6443 |
| (0.333, 0, 0) | 1.2031 | 1.2553 | 1.3173 | 3.4506 | 3.6080 | 3.6624 |
| (0.167, −0.167, 0.333) | 1.1536 | 1.1879 | 1.3172 | 3.4496 | 3.6037 | 3.6557 |
| (0.333, 0.167, 0.167) | 1.1996 | 1.2696 | 1.3169 | 3.4718 | 3.6078 | 3.6538 |
| (0.333, 0, 0.167) | 1.2141 | 1.2695 | 1.3168 | 3.4544 | 3.6177 | 3.6594 |
| (0.333, 0.5, 0.333) | 1.1862 | 1.2085 | 1.3099 | 3.4235 | 3.5637 | 3.6843 |
| (0.333, −0.333, 0.5) | 1.1747 | 1.2587 | 1.3024 | 3.4235 | 3.5799 | 3.6802 |
| (0.167, 0.5, 0) | 1.1724 | 1.2551 | 1.3151 | 3.4378 | 3.5751 | 3.6427 |
| (0.5, 0.167, −0.167) | 1.2426 | 1.2466 | 1.3129 | 3.4400 | 3.5990 | 3.6710 |
| (0.5, 0.167, 0.333) | 1.1906 | 1.2293 | 1.3128 | 3.5299 | 3.6172 | 3.6510 |
| (0, 0.5, 0) | 1.1973 | 1.2745 | 1.2885 | 3.4267 | 3.5678 | 3.6415 |
| (0, 0, 0.167) | 1.1708 | 1.2345 | 1.3125 | 3.4708 | 3.6057 | 3.6457 |
| (0.167, 0, −0.333) | 1.1495 | 1.1888 | 1.3125 | 3.5054 | 3.6090 | 3.6553 |
| (0.5, 0.5, 0) | 1.1761 | 1.2095 | 1.3119 | 3.4789 | 3.5946 | 3.6563 |
| (0.167, 0.167, 0) | 1.2383 | 1.2552 | 1.3118 | 3.4337 | 3.5973 | 3.6560 |
| (0.5, 0.5, 0.167) | 1.1933 | 1.1969 | 1.3106 | 3.4567 | 3.5823 | 3.6680 |
| (0.167, 0.333, 0) | 1.2191 | 1.2671 | 1.3075 | 3.4288 | 3.5783 | 3.6492 |
| (0.333, 0.167, 0) | 1.2173 | 1.2766 | 1.3098 | 3.4399 | 3.5983 | 3.6612 |
| (0.333, −0.167, 0.333) | 1.2012 | 1.2528 | 1.3095 | 3.4492 | 3.6115 | 3.6706 |
| (0.333, 0.167, −0.167) | 1.2412 | 1.2724 | 1.3005 | 3.4307 | 3.5982 | 3.6725 |
| (0.333, 0.167, −0.333) | 1.2181 | 1.2683 | 1.3081 | 3.4566 | 3.6164 | 3.6684 |
| (0.333, 0.333, 0.5) | 1.2155 | 1.2678 | 1.3039 | 3.4316 | 3.5869 | 3.6807 |
| (0.333, 0.333, 0.333) | 1.2129 | 1.2169 | 1.3068 | 3.4708 | 3.6000 | 3.6512 |
| (0.167, 0.167, −0.333) | 1.1832 | 1.2469 | 1.3065 | 3.4551 | 3.6100 | 3.6483 |
| (0.5, 0.333, 0.167) | 1.1709 | 1.2189 | 1.3064 | 3.5024 | 3.6023 | 3.6545 |
| (0, 0.333, 0) | 1.2278 | 1.2496 | 1.3008 | 3.4335 | 3.5773 | 3.6454 |
| (0.167, −0.333, −0.333) | 1.1525 | 1.2092 | 1.2819 | 3.4343 | 3.5803 | 3.6633 |
| (0.167, 0, 0.333) | 1.1853 | 1.2285 | 1.3034 | 3.4737 | 3.6246 | 3.6479 |
| (0, 0.167, 0.167) | 1.1814 | 1.2061 | 1.3033 | 3.4628 | 3.6016 | 3.6427 |
| (0, 0.333, 0.333) | 1.2072 | 1.2246 | 1.2730 | 3.4360 | 3.5873 | 3.6453 |
| (0.167, 0.167, 0.167) | 1.1813 | 1.2745 | 1.3032 | 3.4561 | 3.6087 | 3.6418 |
| (0, 0.167, −0.333) | 1.1600 | 1.2012 | 1.3026 | 3.4540 | 3.6008 | 3.6433 |
| (0.167, −0.167, −0.333) | 1.1192 | 1.1723 | 1.3025 | 3.4858 | 3.6045 | 3.6612 |
| (0.5, 0.167, 0.167) | 1.1920 | 1.2358 | 1.3016 | 3.5016 | 3.6045 | 3.6640 |
| (0.333, −0.333, −0.167) | 1.1649 | 1.2063 | 1.3015 | 3.4848 | 3.5982 | 3.6594 |
| (0.167, 0.167, 0.5) | 1.1979 | 1.2203 | 1.3013 | 3.4822 | 3.6118 | 3.6423 |
| (0.333, 0.167, 0.333) | 1.2242 | 1.2582 | 1.3009 | 3.5042 | 3.6081 | 3.6608 |
| (0.167, −0.333, −0.167) | 1.1743 | 1.2058 | 1.3007 | 3.4542 | 3.5827 | 3.6508 |
| (0, 0, 0.333) | 1.1536 | 1.1618 | 1.2993 | 3.4819 | 3.6190 | 3.6393 |
| (0.167, −0.167, −0.167) | 1.1603 | 1.2181 | 1.2984 | 3.4964 | 3.5985 | 3.6532 |
| (0.167, 0, −0.167) | 1.1760 | 1.2443 | 1.2983 | 3.4841 | 3.6145 | 3.6475 |
| (0, 0.333, 0.167) | 1.1842 | 1.2553 | 1.2845 | 3.4411 | 3.5830 | 3.6390 |
| (0.167, 0.333, 0.333) | 1.2049 | 1.2486 | 1.2977 | 3.4499 | 3.5966 | 3.6412 |
| (0.167, 0, 0.5) | 1.1600 | 1.2323 | 1.2974 | 3.4965 | 3.6173 | 3.6572 |
| (0.333, 0, 0.333) | 1.2241 | 1.2799 | 1.2953 | 3.4799 | 3.6270 | 3.6663 |
| (0.5, 0, 0) | 1.2170 | 1.2844 | 1.2945 | 3.4493 | 3.6052 | 3.6671 |
| (0.5, 0, 0.333) | 1.2234 | 1.2505 | 1.2903 | 3.4987 | 3.6298 | 3.6749 |
| (0.333, −0.167, −0.167) | 1.1860 | 1.2013 | 1.2895 | 3.5216 | 3.6133 | 3.6403 |
| (0.5, 0, 0.167) | 1.2193 | 1.2518 | 1.2886 | 3.4627 | 3.6139 | 3.6689 |
| (0.5, 0.167, −0.333) | 1.2461 | 1.2686 | 1.2852 | 3.4537 | 3.6154 | 3.6753 |
| (0.167, 0.167, 0.333) | 1.2054 | 1.2653 | 1.2834 | 3.4815 | 3.6110 | 3.6417 |
| (0, 0, 0.417) | 1.1376 | 1.2037 | 1.2816 | 3.4869 | 3.6256 | 3.6361 |
| (0.333, 0, −0.167) | 1.2185 | 1.2313 | 1.2794 | 3.4762 | 3.6162 | 3.6677 |
| (0.083, 0, 0.417) | 1.1562 | 1.2308 | 1.2761 | 3.4844 | 3.6262 | 3.6398 |
| (0, 0.167, 0.333) | 1.1613 | 1.2112 | 1.2754 | 3.4726 | 3.6127 | 3.6373 |
| (0.167, −0.167, 0.5) | 1.1554 | 1.2351 | 1.2640 | 3.4658 | 3.6101 | 3.6607 |
| (0.083, 0, 0.5) | 1.1434 | 1.2353 | 1.2710 | 3.4909 | 3.6218 | 3.6443 |
| (0, 0.167, 0.5) | 1.1548 | 1.2096 | 1.2707 | 3.4693 | 3.6143 | 3.6365 |
| (0, 0.083, 0.417) | 1.1446 | 1.2225 | 1.2674 | 3.4846 | 3.6241 | 3.6356 |
| (0, 0.083, 0.5) | 1.1371 | 1.2311 | 1.2624 | 3.4842 | 3.6262 | 3.6332 |
| (0.083, 0.083, 0.417) | 1.1664 | 1.2509 | 1.2624 | 3.4863 | 3.6223 | 3.6378 |
| (0.083, −0.083, 0.5) | 1.1403 | 1.2408 | 1.2567 | 3.4824 | 3.6209 | 3.6452 |
| (0, 0, 0.5) | 1.1303 | 1.2447 | 1.2539 | 3.4889 | 3.6301 | 3.6329 |

BoltzTraP2 returned 1.3522 eV for the valence band's top and 3.3871 eV for the conduction band's bottom. Their difference is a gap of 2.035 eV, against 2.039 eV in the run that relaxed the cell, which had rVV10 and other settings. A semilocal gap is too narrow, and a hybrid functional widens it by mixing in exact exchange. In separate runs in our DFT code, the dielectric-dependent hybrid of r²SCAN made this state's gap 1.462 eV wider than r²SCAN did, so for transport the two sides were moved that much further apart. That matters only for carriers that heat excites across it, and leaves the masses as they are.

A series can swing between its points, so 40 further k-points beside the edges were calculated and kept out of the fit:

| k | V1 calculated | V1 fitted | C1 calculated | C1 fitted |
| --- | --- | --- | --- | --- |
| (0.005, −0.012, −0.007) | 1.3387 | 1.3386 | 3.4663 | 3.4663 |
| (−0.026, −0.009, 0.019) | 1.3383 | 1.3379 | 3.4660 | 3.4659 |
| (−0.016, 0.032, −0.047) | 1.3375 | 1.3373 | 3.4655 | 3.4654 |
| (−0.068, 0.059, 0.038) | 1.3327 | 1.3315 | 3.4722 | 3.4717 |
| (0.005, 0.488, 0.493) | 1.2846 | 1.2846 | 3.3890 | 3.3891 |
| (−0.026, 0.491, −0.481) | 1.2856 | 1.2854 | 3.3892 | 3.3892 |
| (−0.016, −0.468, 0.453) | 1.2855 | 1.2860 | 3.3892 | 3.3892 |
| (−0.068, −0.441, −0.462) | 1.2871 | 1.2886 | 3.3961 | 3.3961 |
| (0.171, −0.012, −0.007) | 1.3378 | 1.3372 | 3.4603 | 3.4604 |
| (0.14, −0.009, 0.019) | 1.3402 | 1.3415 | 3.4592 | 3.4592 |
| (0.15, 0.032, −0.047) | 1.3326 | 1.3298 | 3.4571 | 3.4572 |
| (0.099, 0.059, 0.038) | 1.3329 | 1.3335 | 3.4528 | 3.4530 |
| (0.171, 0.322, −0.341) | 1.3080 | 1.3078 | 3.4018 | 3.4018 |
| (0.14, 0.325, −0.315) | 1.3051 | 1.3058 | 3.4003 | 3.4003 |
| (0.15, 0.365, −0.38) | 1.3003 | 1.3009 | 3.3950 | 3.3950 |
| (0.099, 0.392, −0.295) | 1.2943 | 1.3001 | 3.3933 | 3.3934 |
| (0.171, 0.488, 0.493) | 1.2926 | 1.2923 | 3.3916 | 3.3915 |
| (0.14, 0.491, −0.481) | 1.2898 | 1.2896 | 3.3890 | 3.3890 |
| (0.15, −0.468, 0.453) | 1.2949 | 1.2931 | 3.3946 | 3.3945 |
| (0.099, −0.441, −0.462) | 1.2807 | 1.2799 | 3.3947 | 3.3946 |
| (0.171, 0.488, −0.341) | 1.2983 | 1.2982 | 3.3919 | 3.3919 |
| (0.14, 0.491, −0.315) | 1.2944 | 1.2957 | 3.3943 | 3.3944 |
| (0.15, −0.468, −0.38) | 1.2775 | 1.2855 | 3.3945 | 3.3945 |
| (0.099, −0.441, −0.295) | 1.2820 | 1.2847 | 3.4087 | 3.4088 |
| (0.171, −0.178, 0.159) | 1.3486 | 1.3483 | 3.4543 | 3.4543 |
| (0.14, −0.175, 0.185) | 1.3428 | 1.3427 | 3.4516 | 3.4516 |
| (0.15, −0.135, 0.12) | 1.3474 | 1.3479 | 3.4595 | 3.4596 |
| (0.099, −0.108, 0.205) | 1.3308 | 1.3318 | 3.4568 | 3.4568 |
| (0.338, 0.488, 0.493) | 1.2976 | 1.3001 | 3.3996 | 3.3995 |
| (0.307, 0.491, −0.481) | 1.3011 | 1.2992 | 3.3962 | 3.3962 |
| (0.317, −0.468, 0.453) | 1.2920 | 1.2954 | 3.4010 | 3.4011 |
| (0.265, −0.441, −0.462) | 1.2943 | 1.2910 | 3.3984 | 3.3986 |
| (0.338, −0.345, 0.159) | 1.3372 | 1.3373 | 3.4517 | 3.4517 |
| (0.307, −0.342, 0.185) | 1.3395 | 1.3394 | 3.4459 | 3.4459 |
| (0.317, −0.302, 0.12) | 1.3428 | 1.3429 | 3.4614 | 3.4611 |
| (0.265, −0.274, 0.205) | 1.3462 | 1.3462 | 3.4437 | 3.4437 |
| (0.338, −0.178, 0.159) | 1.3431 | 1.3434 | 3.4498 | 3.4498 |
| (0.307, −0.175, 0.185) | 1.3448 | 1.3444 | 3.4483 | 3.4483 |
| (0.317, −0.135, 0.12) | 1.3439 | 1.3448 | 3.4543 | 3.4543 |
| (0.265, −0.108, 0.205) | 1.3406 | 1.3404 | 3.4509 | 3.4509 |

Over all the bands, weighted by how near each level is to its edge, the root mean square miss is 2.3 meV. The series overshoots the calculated edges by 5 meV at most.

### Valleys and band edges

A valley is a minimum of a band's distance from the gap. Minima with a barrier of under 15 meV between them count as one valley, which is placed at a point of symmetry if it holds one, and its depth is that of its lowest point. These lie within 0.3 eV of their edge. Copies are those that symmetry makes, less any that are joined in that way, and more copies or bands hold more carriers at the same energy.

| Carriers | k | Depth (eV) | Copies | Bands |
| --- | --- | --- | --- | --- |
| holes | (0, 0, 0) | 0.000 | 1 | 1 |
| holes | (0.5, 0.5, 0.5) | 0.048 | 1 | 1 |
| holes | (0.146, 0.271, −0.083) | 0.098 | 2 | 1 |
| holes | (0.479, 0.062, −0.271) | 0.132 | 2 | 1 |
| holes | (0.479, 0.146, −0.25) | 0.160 | 2 | 1 |
| holes | (0.458, −0.188, 0.083) | 0.259 | 2 | 1 |
| electrons | (0, 0.5, 0.5) | 0.000 | 1 | 1 |
| electrons | (0, 0.5, 0.5) | 0.167 | 1 | 1 |
| electrons | (0.5, 0.5, 0) | 0.271 | 1 | 1 |

The highest valence band is 0.09 eV wide among the calculated points, and the lowest conduction band 0.14 eV.

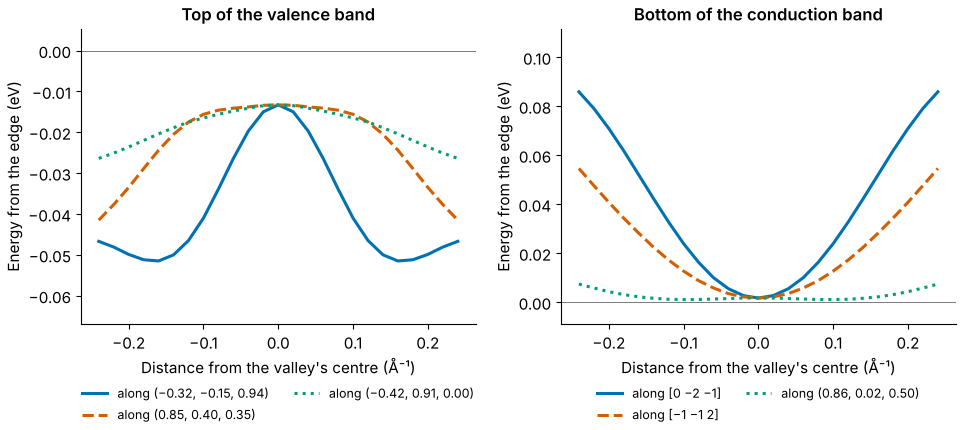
The interpolated bands of PtPb3Cl10 (S7) near each edge, in r²SCAN, along the three principal axes of that side's conductivity. Thick lines are the band at the edge, and thin ones any of the next three that come into view. The two panels have their own scales.

The band at the holes' edge, in eV from that edge, through k = (0, 0, 0):

| Distance (Å⁻¹) | Along (−0.32, −0.15, 0.94) | Along (0.85, 0.40, 0.35) | Along (−0.42, 0.91, 0.00) |
| --- | --- | --- | --- |
| −0.24 | −0.0467 | −0.0415 | −0.0264 |
| −0.22 | −0.0481 | −0.0377 | −0.0251 |
| −0.20 | −0.0499 | −0.0335 | −0.0236 |
| −0.18 | −0.0512 | −0.0289 | −0.0220 |
| −0.16 | −0.0515 | −0.0244 | −0.0204 |
| −0.14 | −0.0500 | −0.0205 | −0.0189 |
| −0.12 | −0.0465 | −0.0175 | −0.0175 |
| −0.10 | −0.0410 | −0.0156 | −0.0165 |
| −0.08 | −0.0339 | −0.0146 | −0.0156 |
| −0.06 | −0.0264 | −0.0141 | −0.0148 |
| −0.04 | −0.0197 | −0.0138 | −0.0141 |
| −0.02 | −0.0150 | −0.0134 | −0.0135 |
| 0.00 | −0.0133 | −0.0133 | −0.0133 |
| 0.02 | −0.0150 | −0.0134 | −0.0135 |
| 0.04 | −0.0197 | −0.0138 | −0.0141 |
| 0.06 | −0.0264 | −0.0141 | −0.0148 |
| 0.08 | −0.0339 | −0.0146 | −0.0156 |
| 0.10 | −0.0410 | −0.0156 | −0.0165 |
| 0.12 | −0.0465 | −0.0175 | −0.0175 |
| 0.14 | −0.0500 | −0.0205 | −0.0189 |
| 0.16 | −0.0515 | −0.0244 | −0.0204 |
| 0.18 | −0.0512 | −0.0289 | −0.0220 |
| 0.20 | −0.0499 | −0.0335 | −0.0236 |
| 0.22 | −0.0481 | −0.0377 | −0.0251 |
| 0.24 | −0.0467 | −0.0415 | −0.0264 |

Its rise is its mean move away from the gap at ±0.04 Å⁻¹, and a parabola has m/mₑ = 3.81 eV Å² × k² over that rise. These masses are the fitted series' at this one point, and the next section's average over all the warm carriers. A rise that is smaller than the fit's miss of 2.3 meV gives only a rough one.

| Along | Rise (meV) | Mass (mₑ) |
| --- | --- | --- |
| (−0.32, −0.15, 0.94) | 6.40 | 0.95 |
| (0.85, 0.40, 0.35) | 0.50 | 12 |
| (−0.42, 0.91, 0.00) | 0.80 | 7.6 |

The band at the electrons' edge, in eV from that edge, through k = (0, 0.5, 0.5):

| Distance (Å⁻¹) | Along [0 −2 −1] | Along [−1 −1 2] | Along (0.86, 0.02, 0.50) |
| --- | --- | --- | --- |
| −0.24 | 0.0859 | 0.0546 | 0.0074 |
| −0.22 | 0.0791 | 0.0476 | 0.0058 |
| −0.20 | 0.0709 | 0.0408 | 0.0043 |
| −0.18 | 0.0618 | 0.0343 | 0.0031 |
| −0.16 | 0.0520 | 0.0282 | 0.0022 |
| −0.14 | 0.0422 | 0.0224 | 0.0016 |
| −0.12 | 0.0327 | 0.0172 | 0.0012 |
| −0.10 | 0.0239 | 0.0127 | 0.0011 |
| −0.08 | 0.0163 | 0.0088 | 0.0011 |
| −0.06 | 0.0100 | 0.0058 | 0.0013 |
| −0.04 | 0.0055 | 0.0035 | 0.0015 |
| −0.02 | 0.0027 | 0.0022 | 0.0017 |
| 0.00 | 0.0017 | 0.0017 | 0.0017 |
| 0.02 | 0.0027 | 0.0022 | 0.0017 |
| 0.04 | 0.0055 | 0.0035 | 0.0015 |
| 0.06 | 0.0100 | 0.0058 | 0.0013 |
| 0.08 | 0.0163 | 0.0088 | 0.0011 |
| 0.10 | 0.0239 | 0.0127 | 0.0011 |
| 0.12 | 0.0327 | 0.0172 | 0.0012 |
| 0.14 | 0.0422 | 0.0224 | 0.0016 |
| 0.16 | 0.0520 | 0.0282 | 0.0022 |
| 0.18 | 0.0618 | 0.0343 | 0.0031 |
| 0.20 | 0.0709 | 0.0408 | 0.0043 |
| 0.22 | 0.0791 | 0.0476 | 0.0058 |
| 0.24 | 0.0859 | 0.0546 | 0.0074 |

Its rises and masses are found in the same way. A rise that is smaller than the fit's miss gives only a rough mass.

| Along | Rise (meV) | Mass (mₑ) |
| --- | --- | --- |
| [0 −2 −1] | 3.80 | 1.6 |
| [−1 −1 2] | 1.80 | 3.4 |
| (0.86, 0.02, 0.50) | −0.20 | flat |

### Effective masses

The mass that counts for conduction averages over every valley and band that the carriers occupy. With one time τ between collisions, σ = ne²τ/m, so the calculated σ/τ and n give the tensor 1/m without any knowledge of τ.

For holes at 300 K, BoltzTraP2 returned these densities and conductivities, with σ/τ in 10¹⁶ S/(m s):

| Fermi level into the band (eV) | Holes per cm³ | xx | xy | xz | yy | yz | zz |
| --- | --- | --- | --- | --- | --- | --- | --- |
| −0.280 | 1.43×10¹⁶ | 0.0046 | 0.0008 | −0.0009 | 0.0033 | −0.0004 | 0.0073 |
| −0.260 | 3.11×10¹⁶ | 0.0101 | 0.0017 | −0.0019 | 0.0073 | −0.0009 | 0.0157 |
| −0.240 | 6.75×10¹⁶ | 0.0219 | 0.0037 | −0.0041 | 0.0157 | −0.0020 | 0.0341 |
| −0.220 | 1.46×10¹⁷ | 0.0475 | 0.0080 | −0.0090 | 0.0341 | −0.0043 | 0.0740 |
| −0.200 | 3.17×10¹⁷ | 0.1029 | 0.0174 | −0.0194 | 0.0739 | −0.0093 | 0.1604 |
| −0.180 | 6.87×10¹⁷ | 0.2230 | 0.0377 | −0.0421 | 0.1603 | −0.0202 | 0.3477 |
| −0.160 | 1.49×10¹⁸ | 0.4832 | 0.0817 | −0.0913 | 0.3472 | −0.0437 | 0.7532 |
| −0.140 | 3.22×10¹⁸ | 1.0461 | 0.1769 | −0.1974 | 0.7517 | −0.0945 | 1.6306 |
| −0.120 | 6.98×10¹⁸ | 2.2614 | 0.3825 | −0.4260 | 1.6252 | −0.2041 | 3.5252 |
| −0.100 | 1.51×10¹⁹ | 4.8731 | 0.8245 | −0.9147 | 3.5030 | −0.4390 | 7.5976 |
| −0.080 | 3.24×10¹⁹ | 10.4307 | 1.7658 | −1.9428 | 7.5020 | −0.9358 | 16.2669 |
| −0.060 | 6.92×10¹⁹ | 22.0149 | 3.7315 | −4.0329 | 15.8506 | −1.9572 | 34.3506 |

Between those rows, the 1.0×10¹⁷ holes per cm³ of a net doping of 10¹⁷ have this σ/τ, in the same unit:

```
    0.032462     0.005490    -0.006137
    0.005490     0.023324    -0.002937
   -0.006137    -0.002937     0.050601
```

Dividing by ne²/mₑ = 0.2818, also in that unit, gives 1/m in 1/mₑ:

```
    0.11520     0.01948    -0.02178
    0.01948     0.08277    -0.01042
   -0.02178    -0.01042     0.17957
```

Its principal masses are 5.3 along (−0.32, −0.15, 0.94), 8.7 along (0.85, 0.40, 0.35) and 14 along (−0.42, 0.91, 0.00). The conductivity mass of grains side by side is their harmonic mean, 7.95 mₑ. The Fermi level lies 0.230 eV from the edge, inside the gap, where one parabolic band of free electrons would hold 3.46×10¹⁵ per cm³. The density-of-states mass is therefore (1.00×10¹⁷/3.46×10¹⁵)^(2/3) = 9.42 mₑ.

With four different tenths of the k-points left out of the fit, though never the two at the edges, the conductivity mass is 8.104, 8.222, 8.203 and 8.467. Its largest change, 0.52 mₑ, is taken as the error from the sampling.

For electrons at 300 K, BoltzTraP2 returned these densities and conductivities, with σ/τ in 10¹⁶ S/(m s):

| Fermi level into the band (eV) | Electrons per cm³ | xx | xy | xz | yy | yz | zz |
| --- | --- | --- | --- | --- | --- | --- | --- |
| −0.270 | 1.23×10¹⁶ | 0.0027 | −0.0019 | −0.0020 | 0.0080 | 0.0030 | 0.0048 |
| −0.250 | 2.66×10¹⁶ | 0.0059 | −0.0041 | −0.0043 | 0.0173 | 0.0065 | 0.0105 |
| −0.230 | 5.77×10¹⁶ | 0.0128 | −0.0088 | −0.0094 | 0.0376 | 0.0142 | 0.0227 |
| −0.210 | 1.25×10¹⁷ | 0.0278 | −0.0191 | −0.0203 | 0.0814 | 0.0307 | 0.0493 |
| −0.190 | 2.71×10¹⁷ | 0.0602 | −0.0415 | −0.0440 | 0.1765 | 0.0665 | 0.1068 |
| −0.170 | 5.88×10¹⁷ | 0.1304 | −0.0899 | −0.0952 | 0.3824 | 0.1441 | 0.2314 |
| −0.150 | 1.27×10¹⁸ | 0.2823 | −0.1947 | −0.2062 | 0.8283 | 0.3121 | 0.5012 |
| −0.130 | 2.76×10¹⁸ | 0.6108 | −0.4211 | −0.4460 | 1.7920 | 0.6753 | 1.0845 |
| −0.110 | 5.96×10¹⁸ | 1.3182 | −0.9089 | −0.9621 | 3.8685 | 1.4585 | 2.3418 |
| −0.090 | 1.28×10¹⁹ | 2.8309 | −1.9522 | −2.0640 | 8.3119 | 3.1366 | 5.0342 |
| −0.070 | 2.75×10¹⁹ | 6.0154 | −4.1495 | −4.3762 | 17.6820 | 6.6859 | 10.7212 |
| −0.050 | 5.80×10¹⁹ | 12.5100 | −8.6331 | −9.0582 | 36.8538 | 13.9933 | 22.3978 |

Between those rows, the 1.0×10¹⁷ electrons per cm³ of a net doping of 10¹⁷ have this σ/τ, in the same unit:

```
    0.022195    -0.015303    -0.016216
   -0.015303     0.065108     0.024525
   -0.016216     0.024525     0.039393
```

Dividing by ne²/mₑ = 0.2818, also in that unit, gives 1/m in 1/mₑ:

```
    0.07876    -0.05431    -0.05755
   -0.05431     0.23105     0.08703
   -0.05755     0.08703     0.13979
```

Its principal masses are 3.2 along [0 2 1], 10 along [−1 −1 2] and 23 along (0.86, 0.02, 0.50). The conductivity mass of grains side by side is their harmonic mean, 6.67 mₑ. The Fermi level lies 0.216 eV from the edge, inside the gap, where one parabolic band of free electrons would hold 5.95×10¹⁵ per cm³. The density-of-states mass is therefore (1.00×10¹⁷/5.95×10¹⁵)^(2/3) = 6.56 mₑ.

With four different tenths of the k-points left out of the fit, though never the two at the edges, the conductivity mass is 6.666, 6.671, 6.685 and 6.688. Its largest change, 0.015 mₑ, is taken as the error from the sampling. BoltzTraP2's four fits and sums, for both carriers, took 14 s on 4 CPUs (AMD EPYC).

Hotter carriers reach further from the edge, where a band is no longer a parabola and other valleys begin:

| Carriers | T (K) | Lightest | Middle | Heaviest | Conductivity mass | Density-of-states mass |
| --- | --- | --- | --- | --- | --- | --- |
| holes | 300 | 5.30 | 8.68 | 13.6 | 7.95 | 9.42 |
| holes | 600 | 9.03 | 11.8 | 21.0 | 12.3 | 8.87 |
| holes | 900 | 12.1 | 14.1 | 26.0 | 15.6 | 8.24 |
| electrons | 300 | 3.23 | 10.4 | 22.7 | 6.67 | 6.56 |
| electrons | 600 | 5.82 | 20.3 | over 30 | 12.0 | 5.87 |
| electrons | 900 | 9.15 | over 30 | over 30 | 18.7 | 5.39 |

### The undoped crystal

A band holds carriers as N = 2(m kT/2πħ²)^(3/2) levels at its edge would, with m the density-of-states mass above. Heat then excites nᵢ = √(N_c N_v) exp(−E_g/2kT) of each kind. The gap is 2.035 + 1.462 = 3.497 eV, with the correction from the dielectric-dependent hybrid of r²SCAN, and is kept at its value for atoms at rest. Hybrids differ in how much exact exchange they mix in, and so in the gap. In the calculation of this polymorph's optics, HSE06 widens it by 2.886 − 2.039 = 0.847 eV. That would multiply nᵢ at 300 K by exp((1.462 − 0.847) eV/2kT), which is about 1.5×10⁵, and shows how uncertain nᵢ is.

| T (K) | N_c (per cm³) | N_v (per cm³) | E_g/2kT | nᵢ (per cm³) | Fermi level above the valence top (eV) |
| --- | --- | --- | --- | --- | --- |
| 300 | 4.22×10²⁰ | 7.26×10²⁰ | 67.63 | 2.35×10⁻⁹ | 1.755 |
| 600 | 1.01×10²¹ | 1.88×10²¹ | 33.82 | 2.83×10⁶ | 1.764 |
| 900 | 1.63×10²¹ | 3.09×10²¹ | 22.54 | 3.63×10¹¹ | 1.773 |

### Limits

A mass's error bar is its largest change when a tenth of the k-points is left out of the fit. That covers the sampling alone, and not the functional or the model. Spin–orbit coupling is left out of S7, though heavy elements make up much of a band edge in the run that relaxed the cell, so that side's mass is uncertain. No Boltzmann mobility is given for holes. The holes' conductivity mass is over 3 electron masses, so they would go only about an atomic spacing between collisions, and band transport doesn't describe them. No Boltzmann mobility is given for electrons. The electrons' conductivity mass is over 3 electron masses, so they would go only about an atomic spacing between collisions, and band transport doesn't describe them. Whether the crystal can be doped is a question for its defects.

## Thermoelectric transport in PtPb3Cl10 (S7)

The bands are VASP's, in r²SCAN, with a Hubbard U where the polymorph has one.

The values are those of state S7, which stands for the polymorph. The bands, and any rates of scattering, are those of the calculation of the carriers.

### From the bands alone

The Seebeck coefficient S is the mean entropy that a carrier takes with it, over its charge. It depends on how the time between collisions changes with energy, and not on its size, so with few carriers, all of one kind, the bands nearly settle it. Rigid bands are filled to each doping. Two simple models show how much it hangs on the scattering: one time for all carriers, and a rate in proportion to the density of states, as sound waves give. σ/τ is the conductivity for each second of that one time. A mean S is tr(σS)/tr σ, in which each direction counts by its conductivity, so off-diagonal terms can put it outside the three entries shown. The second model's rate can turn the sign of S, which is that model's doing and no prediction. Where heat excites about as many carriers as the doping gives, electrons and holes cancel in S, which then hangs on the gap and on the ratio of their times.

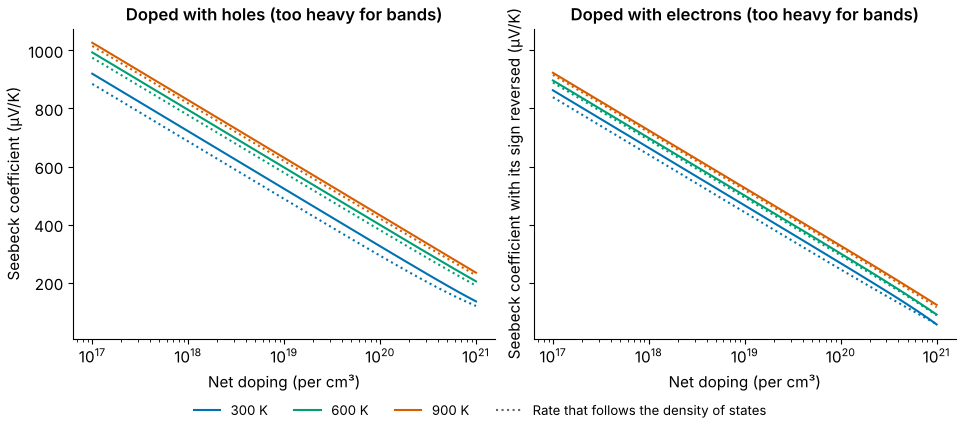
The Seebeck coefficient of PtPb3Cl10 (S7) from its bands alone, for grains side by side. Solid lines give every carrier the same time between collisions, and dotted ones a rate of scattering in proportion to the density of states. Where the carriers are too heavy for bands, the values are only formal.

With holes, which are too heavy for band transport, so that these are formal values, BoltzTraP2's sums give the following, with S in μV/K:

| T (K) | Net doping per cm³ | Fermi level into the band (eV) | S xx | S yy | S zz | Mean S | Mean S in the second model | σ/τ (S/(m s)) |
| --- | --- | --- | --- | --- | --- | --- | --- | --- |
| 300 | 10¹⁷ | −0.230 | +918 | +929 | +919 | +920 | +885 | 3.55×10¹⁴ |
| 300 | 3×10¹⁷ | −0.201 | +824 | +834 | +824 | +825 | +790 | 1.06×10¹⁵ |
| 300 | 10¹⁸ | −0.170 | +720 | +730 | +721 | +722 | +686 | 3.55×10¹⁵ |
| 300 | 3×10¹⁸ | −0.142 | +625 | +636 | +626 | +627 | +592 | 1.06×10¹⁶ |
| 300 | 10¹⁹ | −0.111 | +522 | +532 | +522 | +523 | +488 | 3.54×10¹⁶ |
| 300 | 3×10¹⁹ | −0.082 | +427 | +438 | +428 | +429 | +394 | 1.05×10¹⁷ |
| 300 | 10²⁰ | −0.050 | +324 | +335 | +324 | +325 | +293 | 3.45×10¹⁷ |
| 300 | 3×10²⁰ | −0.020 | +230 | +243 | +230 | +232 | +204 | 9.76×10¹⁷ |
| 300 | 10²¹ | +0.020 | +132 | +150 | +130 | +135 | +119 | 2.71×10¹⁸ |
| 600 | 10¹⁷ | −0.509 | +994 | +1006 | +984 | +993 | +975 | 2.29×10¹⁴ |
| 600 | 3×10¹⁷ | −0.452 | +900 | +911 | +890 | +899 | +880 | 6.86×10¹⁴ |
| 600 | 10¹⁸ | −0.390 | +796 | +808 | +786 | +795 | +777 | 2.29×10¹⁵ |
| 600 | 3×10¹⁸ | −0.333 | +701 | +713 | +691 | +700 | +682 | 6.86×10¹⁵ |
| 600 | 10¹⁹ | −0.271 | +598 | +609 | +588 | +597 | +578 | 2.28×10¹⁶ |
| 600 | 3×10¹⁹ | −0.214 | +503 | +515 | +493 | +502 | +484 | 6.83×10¹⁶ |
| 600 | 10²⁰ | −0.151 | +400 | +411 | +390 | +399 | +381 | 2.26×10¹⁷ |
| 600 | 3×10²⁰ | −0.092 | +306 | +318 | +295 | +305 | +288 | 6.63×10¹⁷ |
| 600 | 10²¹ | −0.021 | +206 | +217 | +194 | +204 | +190 | 2.06×10¹⁸ |
| 900 | 10¹⁷ | −0.802 | +1031 | +1038 | +1017 | +1027 | +1015 | 1.80×10¹⁴ |
| 900 | 3×10¹⁷ | −0.717 | +937 | +944 | +922 | +932 | +921 | 5.40×10¹⁴ |
| 900 | 10¹⁸ | −0.623 | +833 | +840 | +819 | +829 | +817 | 1.80×10¹⁵ |
| 900 | 3×10¹⁸ | −0.538 | +738 | +746 | +724 | +734 | +723 | 5.40×10¹⁵ |
| 900 | 10¹⁹ | −0.444 | +635 | +642 | +620 | +630 | +619 | 1.80×10¹⁶ |
| 900 | 3×10¹⁹ | −0.359 | +540 | +547 | +526 | +536 | +524 | 5.39×10¹⁶ |
| 900 | 10²⁰ | −0.265 | +436 | +443 | +422 | +432 | +421 | 1.79×10¹⁷ |
| 900 | 3×10²⁰ | −0.178 | +342 | +349 | +327 | +337 | +327 | 5.30×10¹⁷ |
| 900 | 10²¹ | −0.077 | +240 | +246 | +224 | +234 | +225 | 1.69×10¹⁸ |

With four different tenths of the k-points left out of the fit, the mean S at 300 K and 10¹⁹ holes per cm³ is +522.6, +523.9, +523.6 and +525.6.

With electrons, which are too heavy for band transport, so that these are formal values, BoltzTraP2's sums give the following, with S in μV/K:

| T (K) | Net doping per cm³ | Fermi level into the band (eV) | S xx | S yy | S zz | Mean S | Mean S in the second model | σ/τ (S/(m s)) |
| --- | --- | --- | --- | --- | --- | --- | --- | --- |
| 300 | 10¹⁷ | −0.216 | −864 | −858 | −878 | −863 | −839 | 4.22×10¹⁴ |
| 300 | 3×10¹⁷ | −0.187 | −769 | −763 | −783 | −768 | −744 | 1.27×10¹⁵ |
| 300 | 10¹⁸ | −0.156 | −666 | −659 | −679 | −664 | −641 | 4.22×10¹⁵ |
| 300 | 3×10¹⁸ | −0.128 | −571 | −565 | −585 | −570 | −546 | 1.27×10¹⁶ |
| 300 | 10¹⁹ | −0.097 | −467 | −461 | −481 | −466 | −442 | 4.21×10¹⁶ |
| 300 | 3×10¹⁹ | −0.068 | −372 | −366 | −386 | −371 | −348 | 1.25×10¹⁷ |
| 300 | 10²⁰ | −0.035 | −269 | −261 | −281 | −267 | −245 | 4.05×10¹⁷ |
| 300 | 3×10²⁰ | −0.002 | −173 | −164 | −184 | −170 | −154 | 1.12×10¹⁸ |
| 300 | 10²¹ | +0.046 | −60 | −47 | −66 | −56 | −57 | 2.71×10¹⁸ |
| 600 | 10¹⁷ | −0.477 | −902 | −893 | −905 | −897 | −889 | 2.35×10¹⁴ |
| 600 | 3×10¹⁷ | −0.420 | −808 | −798 | −811 | −802 | −795 | 7.05×10¹⁴ |
| 600 | 10¹⁸ | −0.358 | −704 | −695 | −707 | −698 | −691 | 2.35×10¹⁵ |
| 600 | 3×10¹⁸ | −0.301 | −609 | −600 | −612 | −603 | −596 | 7.04×10¹⁵ |
| 600 | 10¹⁹ | −0.238 | −505 | −496 | −508 | −500 | −493 | 2.34×10¹⁶ |
| 600 | 3×10¹⁹ | −0.181 | −411 | −401 | −413 | −405 | −398 | 6.98×10¹⁶ |
| 600 | 10²⁰ | −0.117 | −306 | −297 | −309 | −300 | −293 | 2.27×10¹⁷ |
| 600 | 3×10²⁰ | −0.056 | −209 | −199 | −211 | −203 | −197 | 6.36×10¹⁷ |
| 600 | 10²¹ | +0.023 | −99 | −88 | −97 | −90 | −87 | 1.63×10¹⁸ |
| 900 | 10¹⁷ | −0.752 | −934 | −920 | −933 | −923 | −916 | 1.51×10¹⁴ |
| 900 | 3×10¹⁷ | −0.667 | −840 | −825 | −838 | −828 | −821 | 4.53×10¹⁴ |
| 900 | 10¹⁸ | −0.574 | −736 | −721 | −734 | −725 | −717 | 1.51×10¹⁵ |
| 900 | 3×10¹⁸ | −0.488 | −641 | −627 | −640 | −630 | −623 | 4.52×10¹⁵ |
| 900 | 10¹⁹ | −0.395 | −538 | −523 | −536 | −526 | −519 | 1.50×10¹⁶ |
| 900 | 3×10¹⁹ | −0.309 | −443 | −428 | −441 | −431 | −424 | 4.49×10¹⁶ |
| 900 | 10²⁰ | −0.214 | −339 | −324 | −337 | −327 | −320 | 1.47×10¹⁷ |
| 900 | 3×10²⁰ | −0.125 | −243 | −228 | −241 | −231 | −224 | 4.16×10¹⁷ |
| 900 | 10²¹ | −0.016 | −138 | −120 | −134 | −123 | −115 | 1.13×10¹⁸ |

With four different tenths of the k-points left out of the fit, the mean S at 300 K and 10¹⁹ electrons per cm³ is −465.6, −465.8, −466.0 and −465.9.

### Limits

The error bar on a Seebeck coefficient from the bands alone is its largest change when a tenth of the k-points is left out of the fit. That covers the sampling alone, and not the functional or the model. Spin–orbit coupling is left out of S7, though heavy elements make up much of a band edge in the run that relaxed the cell, so that side's mass is uncertain. No power factor is given for holes. The holes' conductivity mass is over 3 electron masses, so they would go only about an atomic spacing between collisions, and band transport doesn't describe them. No power factor is given for electrons. The electrons' conductivity mass is over 3 electron masses, so they would go only about an atomic spacing between collisions, and band transport doesn't describe them. The holes are so heavy that they may hop, and the Seebeck coefficient of a band then doesn't apply. The electrons are so heavy that they may hop, and the Seebeck coefficient of a band then doesn't apply. The bands are taken as rigid, and as they are at 0 K. Whether the crystal can be doped so far, or survives these temperatures, isn't decided here.
